# Simulated properties of ZnFeNiI6, polymorph F3 (part 1 of 4)

The nominal charges in ZnFeNiI6 are Zn +2, Fe +2, Ni +2 and I -1. A structure search gave the polymorphs and their orderings their names. Our DFT code, like VASP, is a plane-wave DFT code. These logs supplement a report on the compound, whose other calculations supply the inputs that aren't derived here.

## Magnetism of ZnFeNiI6, polymorph F3

The report has this polymorph's magnetic study, which fixed its Hubbard U as follows.

Our DFT code, linear response in r²SCAN+U, polymorph F3, in a first state, with U in = Fe 4.0 eV, Ni 4.0 eV, cell repeated 2×1×1
Crystal: 36 atoms, lattice volume = 1197.203 Å³
Fe (atom 0 and its equivalents): n₀ = 6.2865, χ₀ = -0.1060 eV⁻¹, χ = -0.0776 eV⁻¹, U = 3.442 eV
Fe (atom 1 and its equivalents): n₀ = 6.2882, χ₀ = -0.1061 eV⁻¹, χ = -0.0777 eV⁻¹, U = 3.442 eV
Ni (atom 2 and its equivalents): n₀ = 8.4078, χ₀ = -0.1811 eV⁻¹, χ = -0.1048 eV⁻¹, U = 4.020 eV
Ni (atom 3 and its equivalents): n₀ = 8.4093, χ₀ = -0.1811 eV⁻¹, χ = -0.1048 eV⁻¹, U = 4.024 eV

Our DFT code, linear response in r²SCAN+U, polymorph F3, in the lowest state of that study, with U in = Fe 3.44 eV, Ni 4.02 eV, cell repeated 2×1×1
Crystal: 36 atoms, lattice volume = 1197.203 Å³
Fe (atom 0 and its equivalents): n₀ = 6.3056, χ₀ = -0.1160 eV⁻¹, χ = -0.0833 eV⁻¹, U = 3.381 eV
Fe (atom 1 and its equivalents): n₀ = 6.3073, χ₀ = -0.1160 eV⁻¹, χ = -0.0833 eV⁻¹, U = 3.384 eV
Ni (atom 2 and its equivalents): n₀ = 8.4069, χ₀ = -0.1809 eV⁻¹, χ = -0.1058 eV⁻¹, U = 3.919 eV
Ni (atom 3 and its equivalents): n₀ = 8.4085, χ₀ = -0.1809 eV⁻¹, χ = -0.1058 eV⁻¹, U = 3.923 eV

U by element, polymorph F3. The U used comes from the state before the last search, as the mean over that element's sites, and the last column is how far it moves when recalculated in that search's lowest state
element  U used (eV)  from             change (eV)
Fe       3.44         linear response  -0.06
Ni       4.02         linear response  -0.1

## The Hubbard U of ZnFeNiI6, polymorph F3

Semilocal functionals spread the electrons of a partly filled d or f shell too far, because each electron partly repels itself. DFT+U adds a penalty on fractional occupations of that shell, and its strength U has to come from somewhere. Here it is calculated in two ways, in VASP 6.6.1 with r²SCAN.

The structure is state F3-15 of polymorph F3. These are its lattice vectors in Å, and its atoms with their fractional coordinates:

```
   8.0015   -0.0317    0.0027
   3.8856    6.9968    0.0015
   0.9737    0.5759   21.4866
1 Fe 0.4394 0.9367 0.1493
2 Fe 0.1329 0.6321 0.8391
3 Fe 0.9384 0.9376 0.1490
4 Fe 0.6331 0.6327 0.8393
5 Ni 0.6334 0.1324 0.8390
6 Ni 0.4391 0.4368 0.1490
7 Ni 0.1332 0.1321 0.8393
8 Ni 0.9393 0.4371 0.1494
9 Zn 0.7393 0.7349 0.4432
10 Zn 0.4799 0.4775 0.5446
11 Zn 0.2392 0.2354 0.4434
12 Zn 0.9799 0.9776 0.5443
13 I 0.2626 0.2703 0.2203
14 I 0.6077 0.1161 0.0752
15 I 0.4280 0.9248 0.3794
16 I 0.2983 0.2875 0.9104
17 I 0.4668 0.9766 0.7674
18 I 0.4770 0.4658 0.7664
19 I 0.1073 0.1164 0.0762
20 I 0.6578 0.1548 0.6079
21 I 0.6674 0.6645 0.5572
22 I 0.4279 0.4252 0.4305
23 I 0.2902 0.7984 0.9134
24 I 0.2694 0.7577 0.2235
25 I 0.7712 0.7583 0.2220
26 I 0.1163 0.6040 0.0776
27 I 0.9271 0.4227 0.3800
28 I 0.7895 0.7991 0.9125
29 I 0.9754 0.4652 0.7647
30 I 0.9687 0.9769 0.7681
31 I 0.6161 0.6039 0.0778
32 I 0.1584 0.6565 0.6085
33 I 0.1673 0.1646 0.5574
34 I 0.9287 0.9242 0.4303
35 I 0.7988 0.2873 0.9105
36 I 0.7606 0.2696 0.2211
```

### The U that matches a hybrid functional

A hybrid functional removes part of the same self-interaction error as a U does, with no parameter for each element. So one way to fix U is to ask at which value r²SCAN+U leaves the same moment on the open shell as HSE06 does. That moment measures how far the shell's electrons are shared with its neighbours. All these runs have the cell of 36 atoms, a 2×2×1 k-mesh and a cutoff of 500 eV, so that they can be compared directly. The U has Dudarev's form, in which it stands for U − J, and is the same on every open shell. Every run starts from the orbitals at U = 4 eV, directly or through its neighbours in U, and is restarted if it doesn't settle, sometimes from free atoms. The inputs shown are excerpts, and the cycles shown are the last start's last. HSE06 has PRECFOCK = Fast. In the tables of moments, ion 1 is Fe, ion 2 is Fe, ion 3 is Fe, ion 4 is Fe, ion 5 is Ni, ion 6 is Ni, ion 7 is Ni, ion 8 is Ni.

#### r²SCAN+U at U = 0 eV

```
DAV:  23    -0.754438686519E+03   -0.42741E-03   -0.40672E-04  5040   0.734E-02    0.429E-01
DAV:  24    -0.754438666505E+03    0.20014E-04   -0.29467E-05  2685   0.604E-02
   1 F= -.75443867E+03 E0= -.75443867E+03  d E =-.385104E-29  mag=    24.0000

 magnetization (x)
# of ion       s       p       d       f       tot
    1        0.017   0.013   3.407   0.000   3.436
    2        0.017   0.012   3.409   0.000   3.438
    3        0.017   0.012   3.410   0.000   3.439
    4        0.016   0.012   3.411   0.000   3.439
    5        0.001  -0.003   1.433  -0.000   1.432
    6       -0.001  -0.004   1.427  -0.000   1.422
    7        0.002  -0.002   1.438  -0.000   1.438
    8        0.003  -0.002   1.442   0.000   1.444
```

| Spin | Highest filled level (eV) | Lowest empty level (eV) |
| --- | --- | --- |
| 1 | 2.9861 | 5.9472 |
| 2 | 3.3894 | 3.9429 |

The gap is 3.9429 − (3.3894) = 0.5535 eV.

#### r²SCAN+U at U = 2 eV

```
DAV:  23    -0.747720786488E+03   -0.24566E-03   -0.89364E-04  5310   0.125E-01    0.338E-01
DAV:  24    -0.747720814920E+03   -0.28432E-04   -0.64354E-05  3405   0.772E-02
   1 F= -.74772081E+03 E0= -.74772081E+03  d E =-.400491E-37  mag=    24.0000

 magnetization (x)
# of ion       s       p       d       f       tot
    1        0.018   0.015   3.493   0.000   3.525
    2        0.018   0.014   3.494   0.000   3.526
    3        0.018   0.014   3.490   0.000   3.522
    4        0.017   0.014   3.493   0.000   3.524
    5        0.003  -0.001   1.547  -0.000   1.549
    6        0.002  -0.002   1.544  -0.000   1.544
    7        0.004  -0.000   1.549   0.000   1.553
    8        0.005   0.000   1.550   0.000   1.556
```

| Spin | Highest filled level (eV) | Lowest empty level (eV) |
| --- | --- | --- |
| 1 | 2.8108 | 5.9359 |
| 2 | 2.7639 | 4.4013 |

The gap is 4.4013 − (2.8108) = 1.5905 eV.

#### r²SCAN+U at U = 4 eV

```
ENCUT = 500
LASPH = True
LMAXMIX = 6
EDIFF = 3.6e-05
ISMEAR = 0
SIGMA = 0.03
ISPIN = 2
LDAU = True
LDAUTYPE = 2
LDAUL = 2 2 -1 -1
LDAUU = 4 4 0 0
LDAUJ = 0 0 0 0
METAGGA = R2SCAN
ISTART = 0
ICHARG = 2
```

```
DAV:  70    -0.741857389148E+03   -0.71933E-03   -0.60719E-04  5010   0.420E-01    0.131E-01
DAV:  71    -0.741857354351E+03    0.34797E-04   -0.26136E-04  4260   0.104E-01
   1 F= -.74185735E+03 E0= -.74185735E+03  d E =-.162331E-62  mag=    24.0000

 magnetization (x)
# of ion       s       p       d       f       tot
    1        0.019   0.017   3.565   0.000   3.600
    2        0.019   0.016   3.565   0.000   3.601
    3        0.019   0.016   3.561   0.000   3.597
    4        0.019   0.016   3.565   0.000   3.599
    5        0.006   0.001   1.644   0.000   1.651
    6        0.004   0.000   1.643  -0.000   1.647
    7        0.006   0.002   1.645   0.000   1.653
    8        0.007   0.002   1.645   0.000   1.655
```

| Spin | Highest filled level (eV) | Lowest empty level (eV) |
| --- | --- | --- |
| 1 | 2.7167 | 5.8832 |
| 2 | 2.7109 | 4.9561 |

The gap is 4.9561 − (2.7167) = 2.2394 eV.

#### r²SCAN+U at U = 6 eV

```
DAV:  20    -0.736731345875E+03   -0.53465E-03   -0.24470E-03  5835   0.444E-01    0.538E-02
DAV:  21    -0.736731370287E+03   -0.24412E-04   -0.20261E-04  4395   0.960E-02
   1 F= -.73673137E+03 E0= -.73673137E+03  d E =-.209851E-48  mag=    24.0000

 magnetization (x)
# of ion       s       p       d       f       tot
    1        0.020   0.018   3.621   0.000   3.660
    2        0.020   0.018   3.622   0.000   3.660
    3        0.020   0.018   3.618   0.000   3.656
    4        0.020   0.018   3.621   0.000   3.658
    5        0.007   0.003   1.723   0.000   1.734
    6        0.006   0.003   1.722  -0.000   1.731
    7        0.008   0.004   1.723   0.000   1.736
    8        0.009   0.004   1.724   0.000   1.737
```

| Spin | Highest filled level (eV) | Lowest empty level (eV) |
| --- | --- | --- |
| 1 | 2.7467 | 5.8320 |
| 2 | 2.7435 | 5.6212 |

The gap is 5.6212 − (2.7467) = 2.8745 eV.

#### r²SCAN+U at U = 8 eV

```
DAV:  11    -0.732188642092E+03   -0.10139E-03   -0.78051E-04  6120   0.236E-01    0.642E-02
DAV:  12    -0.732188664109E+03   -0.22016E-04   -0.80513E-05  3630   0.861E-02
   1 F= -.73218866E+03 E0= -.73218866E+03  d E =-.215350E-48  mag=    24.0000

 magnetization (x)
# of ion       s       p       d       f       tot
    1        0.021   0.020   3.664   0.000   3.705
    2        0.021   0.020   3.664   0.000   3.705
    3        0.021   0.020   3.661   0.000   3.701
    4        0.020   0.019   3.664   0.000   3.703
    5        0.009   0.005   1.782   0.000   1.796
    6        0.008   0.005   1.781   0.000   1.794
    7        0.010   0.006   1.782   0.000   1.798
    8        0.010   0.006   1.782   0.000   1.798
```

| Spin | Highest filled level (eV) | Lowest empty level (eV) |
| --- | --- | --- |
| 1 | 2.7608 | 5.7969 |
| 2 | 2.7582 | 5.8312 |

The gap is 5.7969 − (2.7608) = 3.0361 eV.

#### r²SCAN+U at U = 10 eV

```
DAV:  11    -0.728105221155E+03   -0.69452E-04   -0.13953E-03  5940   0.463E-01    0.625E-02
DAV:  12    -0.728105249899E+03   -0.28744E-04   -0.17338E-04  4350   0.130E-01
   1 F= -.72810525E+03 E0= -.72810525E+03  d E =-.716086E-65  mag=    24.0000

 magnetization (x)
# of ion       s       p       d       f       tot
    1        0.021   0.021   3.697   0.000   3.739
    2        0.021   0.021   3.697   0.000   3.739
    3        0.021   0.021   3.694   0.000   3.736
    4        0.021   0.020   3.696   0.000   3.738
    5        0.010   0.007   1.823   0.000   1.840
    6        0.009   0.006   1.823   0.000   1.838
    7        0.011   0.007   1.823   0.000   1.841
    8        0.011   0.008   1.823   0.000   1.842
```

| Spin | Highest filled level (eV) | Lowest empty level (eV) |
| --- | --- | --- |
| 1 | 2.7754 | 5.7718 |
| 2 | 2.7733 | 5.8961 |

The gap is 5.7718 − (2.7754) = 2.9964 eV.

#### HSE06

```
ENCUT = 500
LASPH = True
LMAXMIX = 6
EDIFF = 0.000144
ISMEAR = 0
SIGMA = 0.03
ISPIN = 2
GGA = PE
LHFCALC = True
HFSCREEN = 0.20787
PRECFOCK = Fast
ISTART = 1
ICHARG = 0
```

```
DAV:   5    -0.146256450811E+03    0.26209E-03   -0.74731E-04  3516   0.273E-01    0.115E-01
DAV:   6    -0.146256343738E+03    0.10707E-03   -0.60061E-04  3324   0.240E-01
   1 F= -.14625634E+03 E0= -.14625634E+03  d E =-.622859E-83  mag=    24.0000

 magnetization (x)
# of ion       s       p       d       f       tot
    1        0.014   0.016   3.500   0.000   3.530
    2        0.014   0.016   3.501   0.000   3.532
    3        0.014   0.017   3.497   0.000   3.528
    4        0.013   0.016   3.500   0.000   3.529
    5        0.002  -0.002   1.561   0.000   1.561
    6        0.000  -0.003   1.559   0.000   1.557
    7        0.003  -0.001   1.562   0.000   1.563
    8        0.003  -0.001   1.562   0.000   1.565
```

| Spin | Highest filled level (eV) | Lowest empty level (eV) |
| --- | --- | --- |
| 1 | 2.4639 | 6.0870 |
| 2 | 2.2207 | 4.7021 |

The gap is 4.7021 − (2.4639) = 2.2382 eV.

#### Matching

The gap matches HSE06's at U = 2 + 2 × (2.2382 − 1.5905) / (2.2394 − 1.5905) = 4.00 eV. Between those runs, 0.1 eV of gap is worth 0.31 eV of U.

The gap reaches half of HSE06's at U = 0 + 2 × (1.1191 − 0.5535) / (1.5905 − 0.5535) = 1.09 eV. No shell that gets a U is given a lower one, so that the crystal stays clearly an insulator, as it is in HSE06.

Fe's mean moment is 3.4995 μB in HSE06, and 3.4925 and 3.5640 at U = 2 and 4 eV. So U = 2 + 2 × (3.4995 − 3.4925) / (3.5640 − 3.4925) = 2.20 eV. Atom by atom the same working gives 2.19, 2.20, 2.20, 2.19, and those that match have a standard deviation of 0.00 eV. The moment changes by 0.0357 μB per eV there, so its last printed digit is worth 0.03 eV. In quadrature these give ± 0.03 eV, which is numerical only.

Ni's mean moment is 1.5610 μB in HSE06, and 1.5475 and 1.6442 at U = 2 and 4 eV. So U = 2 + 2 × (1.5610 − 1.5475) / (1.6442 − 1.5475) = 2.28 eV. Atom by atom the same working gives 2.29, 2.30, 2.27, 2.25, and those that match have a standard deviation of 0.02 eV. The moment changes by 0.0483 μB per eV there, so its last printed digit is worth 0.02 eV. In quadrature these give ± 0.03 eV, which is numerical only.

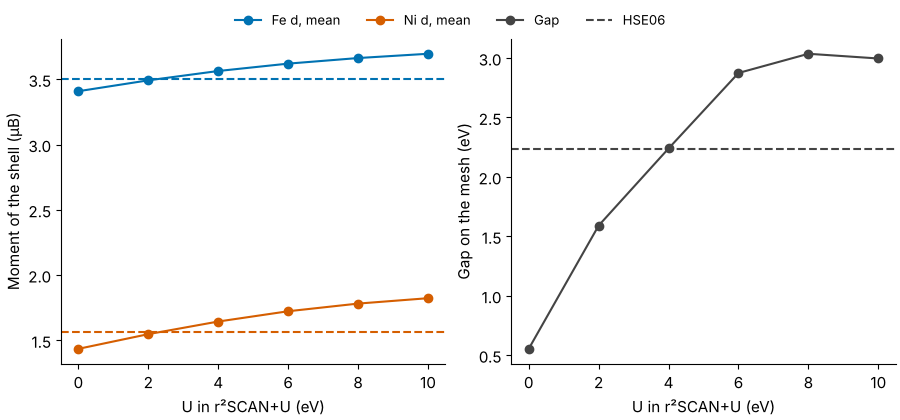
The open shell's moment (left) and the gap (right) in r²SCAN+U against U. The dashed lines are HSE06's values on the same cell and k-mesh.

### Linear response

The exact energy is straight between whole numbers of electrons, and a semilocal functional's is curved. DFT+U assumes that the same should hold for one shell. Linear response measures that curvature. The levels of one atom's shell are lowered by a small amount α, and the shell's electrons N are counted. With the density held the answer is χ₀ = dN/dα, which comes from the orbitals mixing anew, and in a metal also from their refilling. Once the density is self-consistent it is χ, which the electrons' repulsion has made smaller. Then U = 1/χ − 1/χ₀. In VASP the shift is LDAUTYPE = 3, whose LDAUU and LDAUJ lower the two spins' levels. It can't be joined with a U, so the state that answers is plain r²SCAN's. A meta-GGA's potential depends on the kinetic-energy density too, so that is held along with the density. The occupation matrices are held with them, which is why the bare count is read from the table of charges. Only the shifted atom's own answer is inverted, and not the matrix over all sites.

#### Fe (atom 1), in a cell of 36 atoms

The cell is the primitive one, which puts the shifted atom's nearest image 8 Å away, and the k-mesh is 3×3×1. The shifted atom is made a species of its own, so these outputs number the ions anew, with it as ion 1. Of the other Fe, ion 34 lies 8.08 Å from it, ion 35 lies 4 Å from it, ion 36 lies 7.05 Å from it.

The main lines of the ground state's input and its cycles, both from its last start if it needed several, the shell's occupation matrix for each spin, and the charges and moments:

```
ENCUT = 500
LASPH = True
LMAXMIX = 6
EDIFF = 1.08e-05
ISMEAR = 0
SIGMA = 0.03
ISPIN = 2
METAGGA = R2SCAN
LDAU = True
LDAUTYPE = 3
LDAUL = 2 -1 -1 -1 2
LDAUU = 0 0 0 0 0
LDAUJ = 0 0 0 0 0
ISTART = 1
ICHARG = 0
```

```
       N       E                     dE             d eps       ncg     rms          rms(c)
DAV:   1    -0.754733390009E+03   -0.75473E+03   -0.53108E-05  3921   0.538E-02    0.691E-03
DAV:   2    -0.754733390475E+03   -0.46640E-06   -0.55723E-06  3099   0.348E-02    0.568E-03
DAV:   3    -0.754733390994E+03   -0.51861E-06   -0.26052E-06  2949   0.438E-02    0.316E-03
DAV:   4    -0.754733391407E+03   -0.41277E-06   -0.30524E-06  2913   0.214E-02    0.323E-03
DAV:   5    -0.754733391606E+03   -0.19932E-06   -0.19619E-06  2859   0.230E-02
   1 F= -.75473339E+03 E0= -.75473339E+03  d E =-.291413E-52  mag=    24.0000
```

```
spin component  1
  0.9033 -0.0011 -0.0007 -0.0166 -0.0004
 -0.0011  0.9224 -0.0010 -0.0002 -0.0073
 -0.0007 -0.0010  0.9108 -0.0008  0.0006
 -0.0166 -0.0002 -0.0008  0.9165 -0.0003
 -0.0004 -0.0073  0.0006 -0.0003  0.9129
spin component  2
  0.6040  0.0275  0.0408  0.3054  0.0283
  0.0275  0.1125 -0.0161  0.0279 -0.0350
  0.0408 -0.0161  0.0285  0.0240  0.0086
  0.3054  0.0279  0.0240  0.3712  0.0148
  0.0283 -0.0350  0.0086  0.0148  0.0369
```

```
 total charge
# of ion       s       p       d       f       tot
    1        2.115   6.256   5.696   0.003  14.070
   34        2.115   6.256   5.693   0.003  14.067
   35        2.115   6.258   5.693   0.003  14.069
   36        2.115   6.257   5.696   0.004  14.072

 magnetization (x)
# of ion       s       p       d       f       tot
    1        0.016   0.012   3.403   0.000   3.432
   34        0.017   0.013   3.409   0.000   3.438
   35        0.017   0.013   3.410   0.000   3.439
   36        0.017   0.012   3.404   0.000   3.433
```

The two traces add to 4.5659 + 1.1531 = 5.7190 d electrons. The table of charges is a slightly different projection, and has 5.696. A run with the density held has this input, and a self-consistent one ICHARG = 1 in place of 11:

```
ENCUT = 500
LASPH = True
LMAXMIX = 6
EDIFF = 1.08e-05
ISMEAR = 0
SIGMA = 0.03
ISPIN = 2
METAGGA = R2SCAN
LDAU = True
LDAUTYPE = 3
LDAUL = 2 -1 -1 -1 2
LDAUU = 0.2 0.0 0.0 0.0 0.0
LDAUJ = 0.2 0.0 0.0 0.0 0.0
ISTART = 1
ICHARG = 11
```

With the density held, and LDAUU = 0 and LDAUJ = 0, which should give back the ground state:

```
DAV:   5    -0.754733392102E+03   -0.65440E-07   -0.65069E-07  2697   0.118E-02
DAV:   6    -0.754733392157E+03   -0.55239E-07   -0.55284E-07  2679   0.116E-02
   1 F= -.75473339E+03 E0= -.75473339E+03  d E =-.377617E-52  mag=    24.0000

 total charge
# of ion       s       p       d       f       tot
    1        2.115   6.256   5.696   0.003  14.070
   34        2.115   6.256   5.693   0.003  14.067
   35        2.115   6.258   5.693   0.003  14.069
   36        2.115   6.257   5.696   0.004  14.072

 magnetization (x)
# of ion       s       p       d       f       tot
    1        0.016   0.012   3.403   0.000   3.432
   34        0.017   0.013   3.409   0.000   3.438
   35        0.017   0.013   3.410   0.000   3.439
   36        0.017   0.012   3.404   0.000   3.433
```

With the density held, and LDAUU = 0.2 and LDAUJ = 0.2:

```
DAV:   5    -0.755881594611E+03   -0.44305E-06   -0.44298E-06  3345   0.216E-02
DAV:   6    -0.755881594824E+03   -0.21244E-06   -0.21245E-06  3255   0.148E-02
   1 F= -.75588159E+03 E0= -.75588159E+03  d E =-.166895E-54  mag=    24.0000

 total charge
# of ion       s       p       d       f       tot
    1        2.115   6.256   5.740   0.003  14.114
   34        2.115   6.256   5.693   0.003  14.067
   35        2.115   6.257   5.689   0.003  14.066
   36        2.115   6.257   5.696   0.004  14.071

 magnetization (x)
# of ion       s       p       d       f       tot
    1        0.016   0.012   3.375   0.000   3.403
   34        0.017   0.013   3.409   0.000   3.438
   35        0.017   0.013   3.413   0.000   3.443
   36        0.017   0.012   3.404   0.000   3.433
```

With the density held, and LDAUU = -0.2 and LDAUJ = -0.2:

```
DAV:   5    -0.753594058458E+03   -0.47044E-06   -0.47073E-06  3210   0.212E-02
DAV:   6    -0.753594058678E+03   -0.22018E-06   -0.21964E-06  3165   0.147E-02
   1 F= -.75359406E+03 E0= -.75359406E+03  d E =-.658603E-19  mag=    24.0000

 total charge
# of ion       s       p       d       f       tot
    1        2.115   6.256   5.651   0.003  14.026
   34        2.115   6.256   5.693   0.003  14.068
   35        2.115   6.258   5.695   0.003  14.071
   36        2.115   6.257   5.696   0.004  14.072

 magnetization (x)
# of ion       s       p       d       f       tot
    1        0.016   0.012   3.432   0.000   3.460
   34        0.017   0.013   3.409   0.000   3.438
   35        0.017   0.013   3.407   0.000   3.437
   36        0.017   0.012   3.404   0.000   3.433
```

Self-consistent, with LDAUU = 0.2 and LDAUJ = 0.2:

```
DAV:   9    -0.755878653932E+03    0.10602E-05   -0.36649E-05  3984   0.433E-02    0.726E-02
DAV:  10    -0.755878645514E+03    0.84177E-05   -0.30931E-05  4056   0.101E-01
   1 F= -.75587865E+03 E0= -.75587865E+03  d E =-.356011E-54  mag=    24.0000

spin component  1
  0.9034 -0.0010 -0.0007 -0.0164 -0.0004
 -0.0010  0.9222 -0.0009 -0.0003 -0.0071
 -0.0007 -0.0009  0.9110 -0.0008  0.0006
 -0.0164 -0.0003 -0.0008  0.9163 -0.0003
 -0.0004 -0.0071  0.0006 -0.0003  0.9132
spin component  2
  0.6074  0.0273  0.0411  0.3048  0.0284
  0.0273  0.1162 -0.0172  0.0281 -0.0358
  0.0411 -0.0172  0.0295  0.0240  0.0087
  0.3048  0.0281  0.0240  0.3756  0.0147
  0.0284 -0.0358  0.0087  0.0147  0.0376
```

The traces are 4.5661 + 1.1663 = 5.7324.

Self-consistent, with LDAUU = -0.2 and LDAUJ = -0.2:

```
DAV:   9    -0.753591067611E+03   -0.25765E-05   -0.37673E-05  3840   0.408E-02    0.527E-02
DAV:  10    -0.753591066270E+03    0.13416E-05   -0.38774E-05  3858   0.102E-01
   1 F= -.75359107E+03 E0= -.75359107E+03  d E =-.334486E-41  mag=    24.0000

spin component  1
  0.9031 -0.0011 -0.0007 -0.0168 -0.0004
 -0.0011  0.9224 -0.0011 -0.0002 -0.0074
 -0.0007 -0.0011  0.9105 -0.0008  0.0006
 -0.0168 -0.0002 -0.0008  0.9166 -0.0003
 -0.0004 -0.0074  0.0006 -0.0003  0.9126
spin component  2
  0.6004  0.0274  0.0407  0.3057  0.0280
  0.0274  0.1089 -0.0151  0.0276 -0.0343
  0.0407 -0.0151  0.0276  0.0240  0.0084
  0.3057  0.0276  0.0240  0.3666  0.0147
  0.0280 -0.0343  0.0084  0.0147  0.0362
```

The traces are 4.5652 + 1.1397 = 5.7049.

With the density held, and LDAUU = 0.1 and LDAUJ = 0.1:

```
DAV:   5    -0.755306382198E+03   -0.23097E-06   -0.23130E-06  3102   0.187E-02
DAV:   6    -0.755306382343E+03   -0.14498E-06   -0.14483E-06  2823   0.139E-02
   1 F= -.75530638E+03 E0= -.75530638E+03  d E =-.125392E-54  mag=    24.0000

 total charge
# of ion       s       p       d       f       tot
    1        2.115   6.256   5.718   0.003  14.092
   34        2.115   6.256   5.693   0.003  14.067
   35        2.115   6.257   5.691   0.003  14.067
   36        2.115   6.257   5.696   0.004  14.071

 magnetization (x)
# of ion       s       p       d       f       tot
    1        0.016   0.012   3.389   0.000   3.417
   34        0.017   0.013   3.409   0.000   3.438
   35        0.017   0.013   3.411   0.000   3.441
   36        0.017   0.012   3.404   0.000   3.433
```

With the density held, and LDAUU = -0.1 and LDAUJ = -0.1:

```
DAV:   5    -0.754162611785E+03   -0.23317E-06   -0.23288E-06  3138   0.183E-02
DAV:   6    -0.754162611919E+03   -0.13379E-06   -0.13380E-06  2859   0.135E-02
   1 F= -.75416261E+03 E0= -.75416261E+03  d E =-.462929E-35  mag=    24.0000

 total charge
# of ion       s       p       d       f       tot
    1        2.115   6.256   5.674   0.003  14.048
   34        2.115   6.256   5.693   0.003  14.067
   35        2.115   6.258   5.694   0.003  14.070
   36        2.115   6.257   5.696   0.004  14.072

 magnetization (x)
# of ion       s       p       d       f       tot
    1        0.016   0.012   3.417   0.000   3.446
   34        0.017   0.013   3.409   0.000   3.438
   35        0.017   0.013   3.408   0.000   3.438
   36        0.017   0.012   3.404   0.000   3.433
```

Self-consistent, with LDAUU = 0.1 and LDAUJ = 0.1:

```
DAV:   9    -0.755305670749E+03   -0.15955E-05   -0.46136E-06  2850   0.311E-02    0.420E-02
DAV:  10    -0.755305663731E+03    0.70177E-05   -0.35482E-05  3930   0.749E-02
   1 F= -.75530566E+03 E0= -.75530566E+03  d E =-.280272E-54  mag=    24.0000

spin component  1
  0.9032 -0.0011 -0.0007 -0.0165 -0.0004
 -0.0011  0.9222 -0.0009 -0.0003 -0.0072
 -0.0007 -0.0009  0.9109 -0.0008  0.0006
 -0.0165 -0.0003 -0.0008  0.9163 -0.0003
 -0.0004 -0.0072  0.0006 -0.0003  0.9131
spin component  2
  0.6055  0.0274  0.0410  0.3050  0.0283
  0.0274  0.1144 -0.0166  0.0280 -0.0354
  0.0410 -0.0166  0.0290  0.0240  0.0086
  0.3050  0.0280  0.0240  0.3733  0.0147
  0.0283 -0.0354  0.0086  0.0147  0.0372
```

The traces are 4.5657 + 1.1594 = 5.7251.

Self-consistent, with LDAUU = -0.1 and LDAUJ = -0.1:

```
DAV:   9    -0.754161847039E+03    0.14986E-06   -0.18685E-05  3282   0.452E-02    0.571E-02
DAV:  10    -0.754161845429E+03    0.16107E-05   -0.19743E-05  3480   0.103E-01
   1 F= -.75416185E+03 E0= -.75416185E+03  d E =-.120180E-46  mag=    24.0000

spin component  1
  0.9032 -0.0011 -0.0007 -0.0167 -0.0004
 -0.0011  0.9224 -0.0011 -0.0002 -0.0073
 -0.0007 -0.0011  0.9106 -0.0008  0.0006
 -0.0167 -0.0002 -0.0008  0.9165 -0.0003
 -0.0004 -0.0073  0.0006 -0.0003  0.9127
spin component  2
  0.6024  0.0274  0.0407  0.3057  0.0281
  0.0274  0.1106 -0.0156  0.0277 -0.0347
  0.0407 -0.0156  0.0280  0.0240  0.0085
  0.3057  0.0277  0.0240  0.3690  0.0147
  0.0281 -0.0347  0.0085  0.0147  0.0366
```

The traces are 4.5654 + 1.1466 = 5.7120.

With the density held, and LDAUU = 0.2 and LDAUJ = -0.2:

```
DAV:   5    -0.755420385793E+03   -0.46680E-06   -0.46667E-06  3210   0.218E-02
DAV:   6    -0.755420386015E+03   -0.22213E-06   -0.22217E-06  3183   0.148E-02
   1 F= -.75542039E+03 E0= -.75542039E+03  d E =-.658603E-19  mag=    24.0000

 total charge
# of ion       s       p       d       f       tot
    1        2.115   6.256   5.667   0.003  14.042
   34        2.115   6.256   5.693   0.003  14.068
   35        2.115   6.258   5.695   0.003  14.071
   36        2.115   6.257   5.696   0.004  14.072

 magnetization (x)
# of ion       s       p       d       f       tot
    1        0.016   0.012   3.448   0.000   3.476
   34        0.017   0.013   3.409   0.000   3.438
   35        0.017   0.013   3.407   0.000   3.437
   36        0.017   0.012   3.404   0.000   3.433
```

With the density held, and LDAUU = -0.2 and LDAUJ = 0.2:

```
DAV:   5    -0.754055267276E+03   -0.44731E-06   -0.44703E-06  3345   0.210E-02
DAV:   6    -0.754055267486E+03   -0.20976E-06   -0.20992E-06  3237   0.147E-02
   1 F= -.75405527E+03 E0= -.75405527E+03  d E =-.166895E-54  mag=    24.0000

 total charge
# of ion       s       p       d       f       tot
    1        2.115   6.256   5.724   0.003  14.098
   34        2.115   6.256   5.693   0.003  14.067
   35        2.115   6.257   5.689   0.003  14.066
   36        2.115   6.257   5.696   0.004  14.071

 magnetization (x)
# of ion       s       p       d       f       tot
    1        0.016   0.012   3.359   0.000   3.387
   34        0.017   0.013   3.409   0.000   3.438
   35        0.017   0.013   3.413   0.000   3.443
   36        0.017   0.012   3.404   0.000   3.433
```

Self-consistent, with LDAUU = 0.2 and LDAUJ = -0.2:

```
DAV:   9    -0.755419713933E+03   -0.22749E-05   -0.22030E-05  3759   0.427E-02    0.262E-02
DAV:  10    -0.755419715323E+03   -0.13901E-05   -0.79468E-06  3048   0.815E-02
   1 F= -.75541972E+03 E0= -.75541972E+03  d E =-.301690E-30  mag=    24.0000

spin component  1
  0.9067 -0.0010 -0.0006 -0.0157 -0.0003
 -0.0010  0.9246 -0.0010 -0.0002 -0.0070
 -0.0006 -0.0010  0.9133 -0.0008  0.0006
 -0.0157 -0.0002 -0.0008  0.9192 -0.0003
 -0.0003 -0.0070  0.0006 -0.0003  0.9154
spin component  2
  0.5963  0.0273  0.0404  0.3049  0.0276
  0.0273  0.1065 -0.0144  0.0273 -0.0339
  0.0404 -0.0144  0.0269  0.0239  0.0082
  0.3049  0.0273  0.0239  0.3627  0.0146
  0.0276 -0.0339  0.0082  0.0146  0.0358
```

The traces are 4.5792 + 1.1282 = 5.7074.

Self-consistent, with LDAUU = -0.2 and LDAUJ = 0.2:

```
DAV:   9    -0.754054760903E+03   -0.32433E-05   -0.31714E-05  4065   0.779E-02    0.271E-02
DAV:  10    -0.754054761925E+03   -0.10215E-05   -0.11463E-05  3201   0.752E-02
   1 F= -.75405476E+03 E0= -.75405476E+03  d E =-.180855E-53  mag=    24.0000

spin component  1
  0.8997 -0.0011 -0.0007 -0.0176 -0.0004
 -0.0011  0.9201 -0.0010 -0.0003 -0.0076
 -0.0007 -0.0010  0.9081 -0.0008  0.0006
 -0.0176 -0.0003 -0.0008  0.9137 -0.0003
 -0.0004 -0.0076  0.0006 -0.0003  0.9102
spin component  2
  0.6114  0.0272  0.0413  0.3051  0.0284
  0.0272  0.1192 -0.0181  0.0282 -0.0363
  0.0413 -0.0181  0.0302  0.0241  0.0088
  0.3051  0.0282  0.0241  0.3797  0.0146
  0.0284 -0.0363  0.0088  0.0146  0.0381
```

The traces are 4.5518 + 1.1786 = 5.7304.

For shifts of ±0.2 eV, χ₀ = (5.740 − 5.651) / 0.4 = 0.22250 and χ = (5.7324 − 5.7049) / 0.4 = 0.06875 electrons per eV. So U = 1/χ − 1/χ₀ = 14.55 − 4.49 = 10.05 eV, which the rounding of the printed numbers leaves uncertain by 0.07.

The energy falls by Nα + χα²/2, so the last cycles' energies give the same quantities by another road: χ₀ = (2 × (-754.7333922) − (-755.8815948) − (-753.5940587)) / 0.2² = 0.22173, and χ = (2 × (-754.7333916) − (-755.8786455) − (-753.5910663)) / 0.2² = 0.07321. From these U = 9.15 eV.

For shifts of ±0.1 eV, χ₀ = (5.718 − 5.674) / 0.2 = 0.22000 and χ = (5.7251 − 5.7120) / 0.2 = 0.06550 electrons per eV. So U = 1/χ − 1/χ₀ = 15.27 − 4.55 = 10.72 eV, which the rounding of the printed numbers leaves uncertain by 0.16.

The energy falls by Nα + χα²/2, so the last cycles' energies give the same quantities by another road: χ₀ = (2 × (-754.7333922) − (-755.3063823) − (-754.1626119)) / 0.1² = 0.22099, and χ = (2 × (-754.7333916) − (-755.3056637) − (-754.1618454)) / 0.1² = 0.07259. From these U = 9.25 eV.

For Hund's J the two spins are counted apart. With the density held they are half the sum and half the difference of the charge and the moment.

| Run | Lowering of ↑ (eV) | Of ↓ (eV) | ↑ electrons | ↓ electrons |
| --- | --- | --- | --- | --- |
| bare | 0.2 | 0.2 | 4.5575 | 1.1825 |
| bare | -0.2 | -0.2 | 4.5415 | 1.1095 |
| bare | 0.2 | -0.2 | 4.5575 | 1.1095 |
| bare | -0.2 | 0.2 | 4.5415 | 1.1825 |
| screened | 0.2 | 0.2 | 4.5661 | 1.1663 |
| screened | -0.2 | -0.2 | 4.5652 | 1.1397 |
| screened | 0.2 | -0.2 | 4.5792 | 1.1282 |
| screened | -0.2 | 0.2 | 4.5518 | 1.1786 |

Half the sum of the two kinds of shift's slopes is the answer to ↑ alone, and half their difference that to ↓ alone. With a row for each spin that answers and a column for each that is shifted, χ₀ = [[0.0400, 0.0000], [0.0000, 0.1825]] and χ = [[0.0354, -0.0331], [-0.0298, 0.0962]]. Then f = χ⁻¹ − χ₀⁻¹ = [[14.78, 13.69], [12.30, 9.14]] eV, and J = (f↑↓ + f↓↑ − f↑↑ − f↓↓) / 4 = 0.52 eV. With no numerical error f↑↓ and f↓↑ would be equal. That formula weighs the two spins equally. Under opposite shifts they really change by a = 0.0685 and b = -0.1260 per eV, and with those weights J = −((f↑↑ − f↓↑)a + (f↑↓ − f↓↓)b) / (2(a − b)) = 1.04 eV. The latter is the one quoted, and moving the printed numbers at random by their rounding moves it by 0.063 eV.

#### Ni (atom 6), in a cell of 36 atoms

The cell is the primitive one, which puts the shifted atom's nearest image 8 Å away, and the k-mesh is 3×3×1. The shifted atom is made a species of its own, so these outputs number the ions anew, with it as ion 1. Of the other Ni, ion 34 lies 7.05 Å from it, ion 35 lies 8.07 Å from it, ion 36 lies 4 Å from it.

The main lines of the ground state's input and its cycles, both from its last start if it needed several, the shell's occupation matrix for each spin, and the charges and moments:

```
ENCUT = 500
LASPH = True
LMAXMIX = 6
EDIFF = 1.08e-05
ISMEAR = 0
SIGMA = 0.03
ISPIN = 2
METAGGA = R2SCAN
LDAU = True
LDAUTYPE = 3
LDAUL = 2 -1 -1 -1 2
LDAUU = 0 0 0 0 0
LDAUJ = 0 0 0 0 0
ISTART = 1
ICHARG = 0
```

```
       N       E                     dE             d eps       ncg     rms          rms(c)
DAV:   1    -0.754733391643E+03   -0.75473E+03   -0.20363E-05  3489   0.209E-02    0.369E-03
DAV:   2    -0.754733391919E+03   -0.27585E-06   -0.10704E-06  2910   0.178E-02    0.326E-03
DAV:   3    -0.754733392253E+03   -0.33402E-06   -0.51863E-07  2877   0.152E-02    0.267E-03
DAV:   4    -0.754733392534E+03   -0.28066E-06   -0.60444E-07  2841   0.107E-02    0.261E-03
DAV:   5    -0.754733392576E+03   -0.41728E-07   -0.53593E-07  2823   0.110E-02
   1 F= -.75473339E+03 E0= -.75473339E+03  d E =-.325311E-52  mag=    24.0000
```

```
spin component  1
  0.9235 -0.0003 -0.0001 -0.0123  0.0002
 -0.0003  0.9331  0.0003 -0.0002 -0.0120
 -0.0001  0.0003  0.9165 -0.0001  0.0000
 -0.0123 -0.0002 -0.0001  0.9330 -0.0002
  0.0002 -0.0120  0.0000 -0.0002  0.9230
spin component  2
  0.6780  0.0052 -0.0007  0.3125 -0.0067
  0.0052  0.4515 -0.0045  0.0038  0.3121
 -0.0007 -0.0045  0.9035  0.0005  0.0048
  0.3125  0.0038  0.0005  0.4668  0.0009
 -0.0067  0.3121  0.0048  0.0009  0.6852
```

```
 total charge
# of ion       s       p       d       f       tot
    1        2.157   6.186   7.787   0.002  16.133
   34        2.157   6.186   7.790   0.002  16.136
   35        2.157   6.186   7.790   0.002  16.135
   36        2.158   6.186   7.791   0.002  16.137

 magnetization (x)
# of ion       s       p       d       f       tot
    1        0.002  -0.002   1.442   0.000   1.443
   34        0.001  -0.003   1.435  -0.000   1.433
   35        0.001  -0.002   1.437  -0.000   1.436
   36        0.000  -0.003   1.433  -0.000   1.430
```

The two traces add to 4.6291 + 3.1850 = 7.8141 d electrons. The table of charges is a slightly different projection, and has 7.787. A run with the density held has this input, and a self-consistent one ICHARG = 1 in place of 11:

```
ENCUT = 500
LASPH = True
LMAXMIX = 6
EDIFF = 1.08e-05
ISMEAR = 0
SIGMA = 0.03
ISPIN = 2
METAGGA = R2SCAN
LDAU = True
LDAUTYPE = 3
LDAUL = 2 -1 -1 -1 2
LDAUU = 0.2 0.0 0.0 0.0 0.0
LDAUJ = 0.2 0.0 0.0 0.0 0.0
ISTART = 1
ICHARG = 11
```

With the density held, and LDAUU = 0 and LDAUJ = 0, which should give back the ground state:

```
DAV:   5    -0.754733392551E+03   -0.16153E-07   -0.16039E-07  2670   0.533E-03
DAV:   6    -0.754733392565E+03   -0.13657E-07   -0.13927E-07  2670   0.571E-03
   1 F= -.75473339E+03 E0= -.75473339E+03  d E =-.386644E-52  mag=    24.0000

 total charge
# of ion       s       p       d       f       tot
    1        2.157   6.186   7.787   0.002  16.133
   34        2.157   6.186   7.790   0.002  16.136
   35        2.157   6.186   7.790   0.002  16.135
   36        2.158   6.186   7.791   0.002  16.137

 magnetization (x)
# of ion       s       p       d       f       tot
    1        0.002  -0.002   1.442   0.000   1.443
   34        0.001  -0.003   1.435  -0.000   1.433
   35        0.001  -0.002   1.437  -0.000   1.436
   36        0.000  -0.003   1.433  -0.000   1.430
```

With the density held, and LDAUU = 0.2 and LDAUJ = 0.2:

```
DAV:   5    -0.756301797168E+03   -0.22996E-06   -0.22981E-06  2805   0.187E-02
DAV:   6    -0.756301797304E+03   -0.13629E-06   -0.13642E-06  2688   0.134E-02
   1 F= -.75630180E+03 E0= -.75630180E+03  d E =-.204882E-28  mag=    24.0000

 total charge
# of ion       s       p       d       f       tot
    1        2.157   6.186   7.844   0.002  16.189
   34        2.157   6.186   7.790   0.002  16.136
   35        2.157   6.186   7.790   0.002  16.135
   36        2.158   6.186   7.790   0.002  16.136

 magnetization (x)
# of ion       s       p       d       f       tot
    1        0.002  -0.002   1.400   0.000   1.400
   34        0.001  -0.003   1.435  -0.000   1.433
   35        0.001  -0.002   1.437  -0.000   1.436
   36        0.000  -0.003   1.434  -0.000   1.432
```

With the density held, and LDAUU = -0.2 and LDAUJ = -0.2:

```
DAV:   5    -0.753175895281E+03   -0.25584E-06   -0.25598E-06  2823   0.188E-02
DAV:   6    -0.753175895419E+03   -0.13810E-06   -0.13848E-06  2688   0.143E-02
   1 F= -.75317590E+03 E0= -.75317590E+03  d E =-.380537E-52  mag=    24.0000

 total charge
# of ion       s       p       d       f       tot
    1        2.157   6.186   7.735   0.002  16.080
   34        2.157   6.186   7.790   0.002  16.136
   35        2.157   6.186   7.790   0.002  16.135
   36        2.158   6.186   7.792   0.002  16.138

 magnetization (x)
# of ion       s       p       d       f       tot
    1        0.002  -0.002   1.481   0.000   1.482
   34        0.001  -0.003   1.435  -0.000   1.433
   35        0.001  -0.002   1.437  -0.000   1.436
   36        0.000  -0.003   1.432  -0.000   1.429
```

Self-consistent, with LDAUU = 0.2 and LDAUJ = 0.2:

```
DAV:   9    -0.756297768582E+03    0.41913E-05   -0.13767E-05  3426   0.787E-02    0.104E-02
DAV:  10    -0.756297769668E+03   -0.10860E-05   -0.81294E-06  2850   0.588E-02
   1 F= -.75629777E+03 E0= -.75629777E+03  d E =-.866324E-45  mag=    24.0000

spin component  1
  0.9236 -0.0003 -0.0001 -0.0122  0.0003
 -0.0003  0.9330  0.0003 -0.0002 -0.0118
 -0.0001  0.0003  0.9167 -0.0001  0.0000
 -0.0122 -0.0002 -0.0001  0.9330 -0.0002
  0.0003 -0.0118  0.0000 -0.0002  0.9231
spin component  2
  0.6808  0.0054 -0.0008  0.3093 -0.0069
  0.0054  0.4563 -0.0046  0.0035  0.3090
 -0.0008 -0.0046  0.9039  0.0006  0.0048
  0.3093  0.0035  0.0006  0.4717  0.0011
 -0.0069  0.3090  0.0048  0.0011  0.6879
```

The traces are 4.6294 + 3.2006 = 7.8300.

Self-consistent, with LDAUU = -0.2 and LDAUJ = -0.2:

```
DAV:   9    -0.753172143681E+03   -0.10830E-05   -0.48199E-06  2841   0.761E-02    0.138E-02
DAV:  10    -0.753172147708E+03   -0.40272E-05   -0.92164E-06  3003   0.881E-02
   1 F= -.75317215E+03 E0= -.75317215E+03  d E =-.200907E-48  mag=    24.0000

spin component  1
  0.9235 -0.0003 -0.0001 -0.0125  0.0002
 -0.0003  0.9331  0.0003 -0.0002 -0.0121
 -0.0001  0.0003  0.9164 -0.0001  0.0000
 -0.0125 -0.0002 -0.0001  0.9330 -0.0001
  0.0002 -0.0121  0.0000 -0.0001  0.9230
spin component  2
  0.6753  0.0050 -0.0006  0.3157 -0.0066
  0.0050  0.4467 -0.0044  0.0041  0.3152
 -0.0006 -0.0044  0.9031  0.0004  0.0048
  0.3157  0.0041  0.0004  0.4620  0.0006
 -0.0066  0.3152  0.0048  0.0006  0.6827
```

The traces are 4.6290 + 3.1698 = 7.7988.

With the density held, and LDAUU = 0.1 and LDAUJ = 0.1:

```
DAV:   5    -0.755516184977E+03   -0.15978E-06   -0.15963E-06  2670   0.168E-02
DAV:   6    -0.755516185090E+03   -0.11276E-06   -0.11301E-06  2670   0.116E-02
   1 F= -.75551619E+03 E0= -.75551619E+03  d E =-.778968E-41  mag=    24.0000

 total charge
# of ion       s       p       d       f       tot
    1        2.157   6.186   7.815   0.002  16.160
   34        2.157   6.186   7.790   0.002  16.136
   35        2.157   6.186   7.790   0.002  16.135
   36        2.158   6.186   7.790   0.002  16.136

 magnetization (x)
# of ion       s       p       d       f       tot
    1        0.002  -0.002   1.421   0.000   1.422
   34        0.001  -0.003   1.435  -0.000   1.433
   35        0.001  -0.002   1.437  -0.000   1.436
   36        0.000  -0.003   1.434  -0.000   1.431
```

With the density held, and LDAUU = -0.1 and LDAUJ = -0.1:

```
DAV:   5    -0.753953323817E+03   -0.17584E-06   -0.17617E-06  2670   0.172E-02
DAV:   6    -0.753953323942E+03   -0.12489E-06   -0.12489E-06  2670   0.121E-02
   1 F= -.75395332E+03 E0= -.75395332E+03  d E =-.383929E-52  mag=    24.0000

 total charge
# of ion       s       p       d       f       tot
    1        2.157   6.186   7.761   0.002  16.106
   34        2.157   6.186   7.790   0.002  16.136
   35        2.157   6.186   7.790   0.002  16.135
   36        2.158   6.186   7.792   0.002  16.138

 magnetization (x)
# of ion       s       p       d       f       tot
    1        0.002  -0.002   1.462   0.000   1.463
   34        0.001  -0.003   1.435  -0.000   1.433
   35        0.001  -0.002   1.437  -0.000   1.436
   36        0.000  -0.003   1.432  -0.000   1.430
```

Self-consistent, with LDAUU = 0.1 and LDAUJ = 0.1:

```
DAV:   9    -0.755515185760E+03    0.48371E-06   -0.63322E-06  2742   0.422E-02    0.652E-03
DAV:  10    -0.755515186194E+03   -0.43375E-06   -0.43297E-06  2652   0.398E-02
   1 F= -.75551519E+03 E0= -.75551519E+03  d E =-.260117E-49  mag=    24.0000

spin component  1
  0.9236 -0.0003 -0.0001 -0.0123  0.0002
 -0.0003  0.9331  0.0003 -0.0002 -0.0119
 -0.0001  0.0003  0.9166 -0.0001  0.0000
 -0.0123 -0.0002 -0.0001  0.9330 -0.0002
  0.0002 -0.0119  0.0000 -0.0002  0.9231
spin component  2
  0.6794  0.0053 -0.0007  0.3110 -0.0068
  0.0053  0.4538 -0.0045  0.0037  0.3106
 -0.0007 -0.0045  0.9037  0.0005  0.0048
  0.3110  0.0037  0.0005  0.4692  0.0010
 -0.0068  0.3106  0.0048  0.0010  0.6865
```

The traces are 4.6294 + 3.1926 = 7.8220.

Self-consistent, with LDAUU = -0.1 and LDAUJ = -0.1:

```
DAV:   9    -0.753952379288E+03   -0.12353E-05   -0.32423E-06  2670   0.369E-02    0.594E-03
DAV:  10    -0.753952380387E+03   -0.10994E-05   -0.54298E-06  2664   0.302E-02
   1 F= -.75395238E+03 E0= -.75395238E+03  d E =-.307417E-50  mag=    24.0000

spin component  1
  0.9235 -0.0003 -0.0001 -0.0124  0.0002
 -0.0003  0.9330  0.0003 -0.0002 -0.0120
 -0.0001  0.0003  0.9165 -0.0001  0.0000
 -0.0124 -0.0002 -0.0001  0.9329 -0.0002
  0.0002 -0.0120  0.0000 -0.0002  0.9230
spin component  2
  0.6767  0.0051 -0.0007  0.3141 -0.0067
  0.0051  0.4491 -0.0044  0.0040  0.3136
 -0.0007 -0.0044  0.9033  0.0004  0.0048
  0.3141  0.0040  0.0004  0.4644  0.0007
 -0.0067  0.3136  0.0048  0.0007  0.6840
```

The traces are 4.6289 + 3.1775 = 7.8064.

With the density held, and LDAUU = 0.2 and LDAUJ = -0.2:

```
DAV:   5    -0.755027541101E+03   -0.23813E-06   -0.23829E-06  2814   0.189E-02
DAV:   6    -0.755027541239E+03   -0.13818E-06   -0.13822E-06  2688   0.137E-02
   1 F= -.75502754E+03 E0= -.75502754E+03  d E =-.380538E-52  mag=    24.0000

 total charge
# of ion       s       p       d       f       tot
    1        2.157   6.186   7.748   0.002  16.094
   34        2.157   6.186   7.790   0.002  16.136
   35        2.157   6.186   7.790   0.002  16.135
   36        2.158   6.186   7.792   0.002  16.138

 magnetization (x)
# of ion       s       p       d       f       tot
    1        0.002  -0.002   1.495   0.000   1.495
   34        0.001  -0.003   1.435  -0.000   1.433
   35        0.001  -0.002   1.437  -0.000   1.436
   36        0.000  -0.003   1.432  -0.000   1.429
```

With the density held, and LDAUU = -0.2 and LDAUJ = 0.2:

```
DAV:   5    -0.754450151348E+03   -0.24712E-06   -0.24749E-06  2814   0.187E-02
DAV:   6    -0.754450151485E+03   -0.13701E-06   -0.13668E-06  2688   0.140E-02
   1 F= -.75445015E+03 E0= -.75445015E+03  d E =-.204883E-28  mag=    24.0000

 total charge
# of ion       s       p       d       f       tot
    1        2.157   6.186   7.830   0.002  16.175
   34        2.157   6.186   7.790   0.002  16.136
   35        2.157   6.186   7.790   0.002  16.135
   36        2.158   6.186   7.790   0.002  16.136

 magnetization (x)
# of ion       s       p       d       f       tot
    1        0.002  -0.002   1.386   0.000   1.387
   34        0.001  -0.003   1.435  -0.000   1.433
   35        0.001  -0.002   1.437  -0.000   1.436
   36        0.001  -0.003   1.434  -0.000   1.432
```

Self-consistent, with LDAUU = 0.2 and LDAUJ = -0.2:

```
DAV:  10    -0.755026245465E+03    0.19984E-04   -0.66878E-05  4704   0.170E-01    0.618E-02
DAV:  11    -0.755026245841E+03   -0.37599E-06   -0.13140E-05  3237   0.546E-02
   1 F= -.75502625E+03 E0= -.75502625E+03  d E =-.271757E-48  mag=    24.0000

spin component  1
  0.9267 -0.0003 -0.0001 -0.0120  0.0002
 -0.0003  0.9358  0.0002 -0.0003 -0.0117
 -0.0001  0.0002  0.9198 -0.0001  0.0000
 -0.0120 -0.0003 -0.0001  0.9358 -0.0001
  0.0002 -0.0117  0.0000 -0.0001  0.9262
spin component  2
  0.6726  0.0048 -0.0006  0.3176 -0.0065
  0.0048  0.4430 -0.0044  0.0043  0.3170
 -0.0006 -0.0044  0.9019  0.0004  0.0048
  0.3176  0.0043  0.0004  0.4582  0.0005
 -0.0065  0.3170  0.0048  0.0005  0.6801
```

The traces are 4.6443 + 3.1558 = 7.8001.

Self-consistent, with LDAUU = -0.2 and LDAUJ = 0.2:

```
DAV:   9    -0.754448969720E+03    0.61739E-06   -0.60409E-05  4749   0.841E-02    0.666E-02
DAV:  10    -0.754448969333E+03    0.38674E-06   -0.37713E-05  4326   0.129E-01
   1 F= -.75444897E+03 E0= -.75444897E+03  d E =-.227737E-38  mag=    24.0000

spin component  1
  0.9204 -0.0004 -0.0001 -0.0126  0.0003
 -0.0004  0.9304  0.0003 -0.0002 -0.0123
 -0.0001  0.0003  0.9135 -0.0001  0.0000
 -0.0126 -0.0002 -0.0001  0.9302 -0.0002
  0.0003 -0.0123  0.0000 -0.0002  0.9199
spin component  2
  0.6835  0.0056 -0.0008  0.3075 -0.0070
  0.0056  0.4600 -0.0046  0.0033  0.3072
 -0.0008 -0.0046  0.9052  0.0006  0.0048
  0.3075  0.0033  0.0006  0.4754  0.0013
 -0.0070  0.3072  0.0048  0.0013  0.6905
```

The traces are 4.6144 + 3.2146 = 7.8290.

For shifts of ±0.2 eV, χ₀ = (7.844 − 7.735) / 0.4 = 0.27250 and χ = (7.8300 − 7.7988) / 0.4 = 0.07800 electrons per eV. So U = 1/χ − 1/χ₀ = 12.82 − 3.67 = 9.15 eV, which the rounding of the printed numbers leaves uncertain by 0.05.

The energy falls by Nα + χα²/2, so the last cycles' energies give the same quantities by another road: χ₀ = (2 × (-754.7333926) − (-756.3017973) − (-753.1758954)) / 0.2² = 0.27269, and χ = (2 × (-754.7333926) − (-756.2977697) − (-753.1721477)) / 0.2² = 0.07831. From these U = 9.10 eV.

For shifts of ±0.1 eV, χ₀ = (7.815 − 7.761) / 0.2 = 0.27000 and χ = (7.8220 − 7.8064) / 0.2 = 0.07800 electrons per eV. So U = 1/χ − 1/χ₀ = 12.82 − 3.70 = 9.12 eV, which the rounding of the printed numbers leaves uncertain by 0.11.

The energy falls by Nα + χα²/2, so the last cycles' energies give the same quantities by another road: χ₀ = (2 × (-754.7333926) − (-755.5161851) − (-753.9533239)) / 0.1² = 0.27239, and χ = (2 × (-754.7333926) − (-755.5151862) − (-753.9523804)) / 0.1² = 0.07814. From these U = 9.13 eV.

For Hund's J the two spins are counted apart. With the density held they are half the sum and half the difference of the charge and the moment.

| Run | Lowering of ↑ (eV) | Of ↓ (eV) | ↑ electrons | ↓ electrons |
| --- | --- | --- | --- | --- |
| bare | 0.2 | 0.2 | 4.6220 | 3.2220 |
| bare | -0.2 | -0.2 | 4.6080 | 3.1270 |
| bare | 0.2 | -0.2 | 4.6215 | 3.1265 |
| bare | -0.2 | 0.2 | 4.6080 | 3.2220 |
| screened | 0.2 | 0.2 | 4.6294 | 3.2006 |
| screened | -0.2 | -0.2 | 4.6290 | 3.1698 |
| screened | 0.2 | -0.2 | 4.6443 | 3.1558 |
| screened | -0.2 | 0.2 | 4.6144 | 3.2146 |

Half the sum of the two kinds of shift's slopes is the answer to ↑ alone, and half their difference that to ↓ alone. With a row for each spin that answers and a column for each that is shifted, χ₀ = [[0.0344, 0.0006], [-0.0006, 0.2381]] and χ = [[0.0379, -0.0369], [-0.0350, 0.1120]]. Then f = χ⁻¹ − χ₀⁻¹ = [[8.86, 12.57], [11.78, 8.63]] eV, and J = (f↑↓ + f↓↑ − f↑↑ − f↓↓) / 4 = 1.72 eV. With no numerical error f↑↓ and f↓↑ would be equal. That formula weighs the two spins equally. Under opposite shifts they really change by a = 0.0748 and b = -0.1470 per eV, and with those weights J = −((f↑↑ − f↓↑)a + (f↑↓ − f↓↓)b) / (2(a − b)) = 1.80 eV. The latter is the one quoted, and moving the printed numbers at random by their rounding moves it by 0.077 eV.

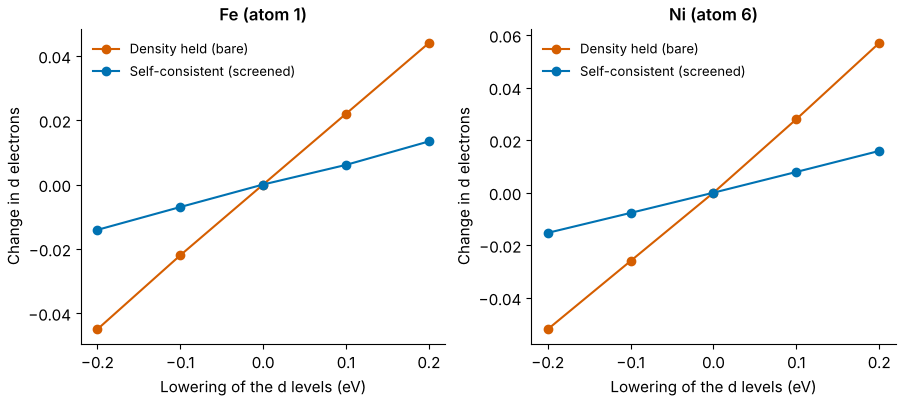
The electrons that one atom's shell gains as its levels are lowered, in the cell of 36 atoms. U is the inverse slope of the screened line less that of the bare one.

#### Results of the linear response

Fe (atom 1) has U = 10.05 eV in the cell of 36 atoms, from the counts. Its errors are 0.07 eV from the printed digits, 0.90 eV from the difference between counts and energies, 0.10 eV from halving the shift (by the energies), or 0.91 eV in quadrature. Its J is 1.04 ± 0.52 eV, with 0.06 from the printed digits, 0.52 from the weighting of the spins.

Ni (atom 6) has U = 9.15 eV in the cell of 36 atoms, from the counts. Its errors are 0.05 eV from the printed digits, 0.05 eV from the difference between counts and energies, 0.02 eV from halving the shift (by the energies), or 0.08 eV in quadrature. Its J is 1.80 ± 0.11 eV, with 0.08 from the printed digits, 0.08 from the weighting of the spins.

### The U that is adopted

All of this crystal's polymorphs share one U for each element, so that their results can be compared. It was fixed on polymorph F2, and is rounded to 0.1 eV. Each of Fe and Ni takes the U that matches HSE06's moment, since a d shell's sharing of electrons with its neighbours sets bond lengths and magnetic couplings.

| Element | U (eV) | Fixed by |
| --- | --- | --- |
| Fe | 2.2 | HSE06's moment |
| Ni | 2.3 | HSE06's moment |

That U was fixed without the runs above, on another state of polymorph F2, which gave this scan.

A hybrid functional removes part of the same self-interaction error as a U does, with no parameter for each element. So one way to fix U is to ask at which value r²SCAN+U leaves the same moment on the open shell as HSE06 does. That moment measures how far the shell's electrons are shared with its neighbours. All these runs have the cell of 36 atoms, a 2×2×1 k-mesh and a cutoff of 500 eV, so that they can be compared directly. The U has Dudarev's form, in which it stands for U − J, and is the same on every open shell. Every run starts from the orbitals at U = 4 eV, directly or through its neighbours in U, and is restarted if it doesn't settle, sometimes from free atoms. The inputs shown are excerpts, and the cycles shown are the last start's last. HSE06 has PRECFOCK = Fast. In the tables of moments, ion 1 is Fe, ion 2 is Fe, ion 3 is Fe, ion 4 is Fe, ion 5 is Ni, ion 6 is Ni, ion 7 is Ni, ion 8 is Ni.

#### r²SCAN+U at U = 0 eV, in another state

```
DAV:  24    -0.754487467583E+03   -0.10937E-03   -0.15349E-04  3975   0.715E-02    0.304E-01
DAV:  25    -0.754487453848E+03    0.13734E-04   -0.17971E-05  2505   0.520E-02
   1 F= -.75448745E+03 E0= -.75448745E+03  d E =-.131161E-18  mag=    24.0000

 magnetization (x)
# of ion       s       p       d       f       tot
    1        0.017   0.012   3.408   0.000   3.437
    2        0.017   0.012   3.408   0.000   3.436
    3        0.017   0.012   3.408   0.000   3.437
    4        0.017   0.012   3.410   0.000   3.439
    5        0.003  -0.002   1.442   0.000   1.443
    6        0.001  -0.003   1.435  -0.000   1.433
    7        0.001  -0.003   1.436  -0.000   1.434
    8       -0.001  -0.004   1.426  -0.000   1.421
```

| Spin | Highest filled level (eV) | Lowest empty level (eV) |
| --- | --- | --- |
| 1 | 3.0368 | 6.0431 |
| 2 | 3.4301 | 4.0126 |

The gap is 4.0126 − (3.4301) = 0.5825 eV.

#### r²SCAN+U at U = 2 eV, in another state

```
DAV:  14    -0.747764674218E+03   -0.81489E-04   -0.79418E-04  6045   0.178E-01    0.178E-01
DAV:  15    -0.747764657874E+03    0.16344E-04   -0.53243E-05  2970   0.135E-01
   1 F= -.74776466E+03 E0= -.74776466E+03  d E =-.890750E-54  mag=    24.0000

 magnetization (x)
# of ion       s       p       d       f       tot
    1        0.018   0.014   3.489   0.000   3.522
    2        0.018   0.014   3.491   0.000   3.523
    3        0.018   0.014   3.493   0.000   3.525
    4        0.018   0.014   3.493   0.000   3.526
    5        0.005   0.000   1.548   0.000   1.553
    6        0.003  -0.001   1.547  -0.000   1.549
    7        0.003  -0.001   1.548  -0.000   1.550
    8        0.002  -0.002   1.542  -0.000   1.541
```

| Spin | Highest filled level (eV) | Lowest empty level (eV) |
| --- | --- | --- |
| 1 | 2.8497 | 6.0024 |
| 2 | 2.8042 | 4.4666 |

The gap is 4.4666 − (2.8497) = 1.6169 eV.

#### r²SCAN+U at U = 4 eV, in another state

```
ENCUT = 500
LASPH = True
LMAXMIX = 6
EDIFF = 3.6e-05
ISMEAR = 0
SIGMA = 0.03
ISPIN = 2
LDAU = True
LDAUTYPE = 2
LDAUL = 2 2 -1 -1
LDAUU = 4 4 0 0
LDAUJ = 0 0 0 0
METAGGA = R2SCAN
ISTART = 0
ICHARG = 2
```

```
DAV:  38    -0.741903571457E+03   -0.13833E-03   -0.47617E-04  5190   0.175E-01    0.255E-02
DAV:  39    -0.741903584132E+03   -0.12675E-04   -0.85017E-05  3930   0.566E-02
   1 F= -.74190358E+03 E0= -.74190358E+03  d E =-.102992E-79  mag=    24.0000

 magnetization (x)
# of ion       s       p       d       f       tot
    1        0.019   0.016   3.561   0.000   3.597
    2        0.019   0.016   3.563   0.000   3.598
    3        0.019   0.016   3.565   0.000   3.601
    4        0.019   0.016   3.565   0.000   3.601
    5        0.007   0.002   1.644   0.000   1.653
    6        0.005   0.001   1.644  -0.000   1.651
    7        0.005   0.001   1.645   0.000   1.651
    8        0.004   0.000   1.641  -0.000   1.645
```

| Spin | Highest filled level (eV) | Lowest empty level (eV) |
| --- | --- | --- |
| 1 | 2.8029 | 5.9442 |
| 2 | 2.7933 | 5.0302 |

The gap is 5.0302 − (2.8029) = 2.2273 eV.

#### r²SCAN+U at U = 6 eV, in another state

```
DAV:  10    -0.736768453231E+03   -0.62722E-04   -0.10256E-03  7050   0.299E-01    0.782E-02
DAV:  11    -0.736768434478E+03    0.18754E-04   -0.13989E-04  4200   0.165E-01
   1 F= -.73676843E+03 E0= -.73676843E+03  d E =-.515492E-53  mag=    24.0000

 magnetization (x)
# of ion       s       p       d       f       tot
    1        0.020   0.018   3.619   0.000   3.657
    2        0.020   0.018   3.620   0.000   3.658
    3        0.020   0.018   3.622   0.000   3.660
    4        0.020   0.018   3.622   0.000   3.660
    5        0.009   0.004   1.723   0.000   1.736
    6        0.007   0.003   1.723   0.000   1.734
    7        0.007   0.003   1.724   0.000   1.734
    8        0.006   0.002   1.722  -0.000   1.730
```

| Spin | Highest filled level (eV) | Lowest empty level (eV) |
| --- | --- | --- |
| 1 | 2.8237 | 5.8941 |
| 2 | 2.8177 | 5.7036 |

The gap is 5.7036 − (2.8237) = 2.8799 eV.

#### r²SCAN+U at U = 8 eV, in another state

```
DAV:  11    -0.732221652276E+03   -0.44489E-04   -0.57720E-04  6315   0.194E-01    0.595E-02
DAV:  12    -0.732221649817E+03    0.24587E-05   -0.29132E-05  3150   0.704E-02
   1 F= -.73222165E+03 E0= -.73222165E+03  d E =-.103414E-42  mag=    24.0000

 magnetization (x)
# of ion       s       p       d       f       tot
    1        0.021   0.019   3.662   0.000   3.702
    2        0.020   0.020   3.663   0.000   3.703
    3        0.020   0.020   3.664   0.000   3.705
    4        0.021   0.020   3.664   0.000   3.705
    5        0.010   0.006   1.782   0.000   1.798
    6        0.009   0.005   1.782   0.000   1.796
    7        0.009   0.005   1.782   0.000   1.796
    8        0.008   0.004   1.781   0.000   1.793
```

| Spin | Highest filled level (eV) | Lowest empty level (eV) |
| --- | --- | --- |
| 1 | 2.8453 | 5.8540 |
| 2 | 2.8409 | 5.9793 |

The gap is 5.8540 − (2.8453) = 3.0087 eV.

#### r²SCAN+U at U = 10 eV, in another state

```
DAV:  11    -0.728135350945E+03   -0.92551E-05   -0.12587E-03  5895   0.473E-01    0.652E-02
DAV:  12    -0.728135362488E+03   -0.11543E-04   -0.16582E-04  4365   0.121E-01
   1 F= -.72813536E+03 E0= -.72813536E+03  d E =-.151968E-51  mag=    24.0000

 magnetization (x)
# of ion       s       p       d       f       tot
    1        0.021   0.021   3.695   0.000   3.737
    2        0.021   0.021   3.696   0.000   3.738
    3        0.021   0.021   3.697   0.000   3.739
    4        0.021   0.021   3.697   0.000   3.739
    5        0.011   0.008   1.823   0.000   1.841
    6        0.010   0.007   1.823   0.000   1.840
    7        0.010   0.007   1.823   0.000   1.840
    8        0.009   0.006   1.822   0.000   1.838
```

| Spin | Highest filled level (eV) | Lowest empty level (eV) |
| --- | --- | --- |
| 1 | 2.8616 | 5.8283 |
| 2 | 2.8581 | 6.0438 |

The gap is 5.8283 − (2.8616) = 2.9667 eV.

#### HSE06, in another state

```
ENCUT = 500
LASPH = True
LMAXMIX = 6
EDIFF = 0.000144
ISMEAR = 0
SIGMA = 0.03
ISPIN = 2
GGA = PE
LHFCALC = True
HFSCREEN = 0.20787
PRECFOCK = Fast
ISTART = 1
ICHARG = 0
```

```
DAV:   7    -0.146276767960E+03    0.17495E-03   -0.39069E-04  2940   0.185E-01    0.647E-02
DAV:   8    -0.146276636046E+03    0.13191E-03   -0.31186E-04  2760   0.176E-01
   1 F= -.14627664E+03 E0= -.14627664E+03  d E =-.140342E-73  mag=    24.0000

 magnetization (x)
# of ion       s       p       d       f       tot
    1        0.014   0.017   3.498   0.000   3.528
    2        0.014   0.016   3.499   0.000   3.529
    3        0.014   0.016   3.501   0.000   3.531
    4        0.014   0.016   3.501   0.000   3.531
    5        0.003  -0.001   1.561   0.000   1.563
    6        0.002  -0.002   1.561   0.000   1.561
    7        0.002  -0.002   1.562   0.000   1.561
    8        0.000  -0.003   1.557   0.000   1.555
```

| Spin | Highest filled level (eV) | Lowest empty level (eV) |
| --- | --- | --- |
| 1 | 2.5010 | 6.1950 |
| 2 | 2.3015 | 4.7656 |

The gap is 4.7656 − (2.5010) = 2.2646 eV.

#### Matching, in another state

The gap matches HSE06's at U = 4 + 2 × (2.2646 − 2.2273) / (2.8799 − 2.2273) = 4.11 eV. Between those runs, 0.1 eV of gap is worth 0.31 eV of U.

The gap reaches half of HSE06's at U = 0 + 2 × (1.1323 − 0.5825) / (1.6169 − 0.5825) = 1.06 eV. No shell that gets a U is given a lower one, so that the crystal stays clearly an insulator, as it is in HSE06.

Fe's mean moment is 3.4997 μB in HSE06, and 3.4915 and 3.5635 at U = 2 and 4 eV. So U = 2 + 2 × (3.4997 − 3.4915) / (3.5635 − 3.4915) = 2.23 eV. Atom by atom the same working gives 2.25, 2.22, 2.22, 2.22, and those that match have a standard deviation of 0.01 eV. The moment changes by 0.0360 μB per eV there, so its last printed digit is worth 0.03 eV. In quadrature these give ± 0.03 eV, which is numerical only.

Ni's mean moment is 1.5602 μB in HSE06, and 1.5462 and 1.6435 at U = 2 and 4 eV. So U = 2 + 2 × (1.5602 − 1.5462) / (1.6435 − 1.5462) = 2.29 eV. Atom by atom the same working gives 2.27, 2.29, 2.29, 2.30, and those that match have a standard deviation of 0.01 eV. The moment changes by 0.0486 μB per eV there, so its last printed digit is worth 0.02 eV. In quadrature these give ± 0.02 eV, which is numerical only.

### Wall times of this state's scan and responses

```
VASP, r²SCAN+U at U = 4 eV, begun from free atoms: 36 atoms, 2×2×1 k-mesh, 2927 s with any restarts, on 60 CPU cores (AMD EPYC)
VASP, r²SCAN+U at U = 2 eV, begun from another U's orbitals: 36 atoms, 2×2×1 k-mesh, 1066 s with any restarts, on 60 CPU cores (AMD EPYC)
VASP, r²SCAN+U at U = 0 eV, begun from another U's orbitals: 36 atoms, 2×2×1 k-mesh, 1077 s with any restarts, on 60 CPU cores (AMD EPYC)
VASP, r²SCAN+U at U = 6 eV, begun from another U's orbitals: 36 atoms, 2×2×1 k-mesh, 890 s with any restarts, on 60 CPU cores (AMD EPYC)
VASP, r²SCAN+U at U = 8 eV, begun from another U's orbitals: 36 atoms, 2×2×1 k-mesh, 580 s with any restarts, on 60 CPU cores (AMD EPYC)
VASP, r²SCAN+U at U = 10 eV, begun from another U's orbitals: 36 atoms, 2×2×1 k-mesh, 590 s with any restarts, on 60 CPU cores (AMD EPYC)
VASP, HSE06, begun from r²SCAN+U's orbitals: 36 atoms, 2×2×1 k-mesh, 5816 s with any restarts, on 24 CPU cores (AMD EPYC)
VASP, r²SCAN's ground state, from free atoms: 36 atoms, 3×3×1 k-mesh, 4486 s with any restarts, on 60 CPU cores (Intel(R) Xeon(R) Processor)
VASP, r²SCAN, with the density held, after a shift of 0 eV on atom 1: 36 atoms, 3×3×1 k-mesh, 76 s with any restarts, on 60 CPU cores (Intel(R) Xeon(R) Processor)
VASP, r²SCAN, with the density held, after a shift of 0.2 eV on atom 1: 36 atoms, 3×3×1 k-mesh, 112 s with any restarts, on 60 CPU cores (Intel(R) Xeon(R) Processor)
VASP, r²SCAN, with the density held, after a shift of -0.2 eV on atom 1: 36 atoms, 3×3×1 k-mesh, 103 s with any restarts, on 60 CPU cores (Intel(R) Xeon(R) Processor)
VASP, r²SCAN, self-consistent, after a shift of 0.2 eV on atom 1: 36 atoms, 3×3×1 k-mesh, 187 s with any restarts, on 60 CPU cores (Intel(R) Xeon(R) Processor)
VASP, r²SCAN, self-consistent, after a shift of -0.2 eV on atom 1: 36 atoms, 3×3×1 k-mesh, 170 s with any restarts, on 60 CPU cores (Intel(R) Xeon(R) Processor)
VASP, r²SCAN, with the density held, after a shift of 0.1 eV on atom 1: 36 atoms, 3×3×1 k-mesh, 100 s with any restarts, on 60 CPU cores (Intel(R) Xeon(R) Processor)
VASP, r²SCAN, with the density held, after a shift of -0.1 eV on atom 1: 36 atoms, 3×3×1 k-mesh, 86 s with any restarts, on 60 CPU cores (Intel(R) Xeon(R) Processor)
VASP, r²SCAN, self-consistent, after a shift of 0.1 eV on atom 1: 36 atoms, 3×3×1 k-mesh, 152 s with any restarts, on 60 CPU cores (Intel(R) Xeon(R) Processor)
VASP, r²SCAN, self-consistent, after a shift of -0.1 eV on atom 1: 36 atoms, 3×3×1 k-mesh, 168 s with any restarts, on 60 CPU cores (Intel(R) Xeon(R) Processor)
VASP, r²SCAN, with the density held, after opposite shifts of 0.2 eV on atom 1: 36 atoms, 3×3×1 k-mesh, 103 s with any restarts, on 60 CPU cores (Intel(R) Xeon(R) Processor)
VASP, r²SCAN, with the density held, after opposite shifts of -0.2 eV on atom 1: 36 atoms, 3×3×1 k-mesh, 111 s with any restarts, on 60 CPU cores (Intel(R) Xeon(R) Processor)
VASP, r²SCAN, self-consistent, after opposite shifts of 0.2 eV on atom 1: 36 atoms, 3×3×1 k-mesh, 197 s with any restarts, on 60 CPU cores (Intel(R) Xeon(R) Processor)
VASP, r²SCAN, self-consistent, after opposite shifts of -0.2 eV on atom 1: 36 atoms, 3×3×1 k-mesh, 189 s with any restarts, on 60 CPU cores (Intel(R) Xeon(R) Processor)
VASP, r²SCAN's ground state, from free atoms: 36 atoms, 3×3×1 k-mesh, 3397 s with any restarts, on 60 CPU cores (Intel(R) Xeon(R) Processor)
VASP, r²SCAN, with the density held, after a shift of 0 eV on atom 6: 36 atoms, 3×3×1 k-mesh, 63 s with any restarts, on 60 CPU cores (Intel(R) Xeon(R) Processor)
VASP, r²SCAN, with the density held, after a shift of 0.2 eV on atom 6: 36 atoms, 3×3×1 k-mesh, 68 s with any restarts, on 60 CPU cores (Intel(R) Xeon(R) Processor)
VASP, r²SCAN, with the density held, after a shift of -0.2 eV on atom 6: 36 atoms, 3×3×1 k-mesh, 81 s with any restarts, on 60 CPU cores (Intel(R) Xeon(R) Processor)
VASP, r²SCAN, self-consistent, after a shift of 0.2 eV on atom 6: 36 atoms, 3×3×1 k-mesh, 166 s with any restarts, on 60 CPU cores (Intel(R) Xeon(R) Processor)
VASP, r²SCAN, self-consistent, after a shift of -0.2 eV on atom 6: 36 atoms, 3×3×1 k-mesh, 135 s with any restarts, on 60 CPU cores (Intel(R) Xeon(R) Processor)
VASP, r²SCAN, with the density held, after a shift of 0.1 eV on atom 6: 36 atoms, 3×3×1 k-mesh, 78 s with any restarts, on 60 CPU cores (Intel(R) Xeon(R) Processor)
VASP, r²SCAN, with the density held, after a shift of -0.1 eV on atom 6: 36 atoms, 3×3×1 k-mesh, 74 s with any restarts, on 60 CPU cores (Intel(R) Xeon(R) Processor)
VASP, r²SCAN, self-consistent, after a shift of 0.1 eV on atom 6: 36 atoms, 3×3×1 k-mesh, 151 s with any restarts, on 60 CPU cores (Intel(R) Xeon(R) Processor)
VASP, r²SCAN, self-consistent, after a shift of -0.1 eV on atom 6: 36 atoms, 3×3×1 k-mesh, 157 s with any restarts, on 60 CPU cores (Intel(R) Xeon(R) Processor)
VASP, r²SCAN, with the density held, after opposite shifts of 0.2 eV on atom 6: 36 atoms, 3×3×1 k-mesh, 92 s with any restarts, on 60 CPU cores (Intel(R) Xeon(R) Processor)
VASP, r²SCAN, with the density held, after opposite shifts of -0.2 eV on atom 6: 36 atoms, 3×3×1 k-mesh, 90 s with any restarts, on 60 CPU cores (Intel(R) Xeon(R) Processor)
VASP, r²SCAN, self-consistent, after opposite shifts of 0.2 eV on atom 6: 36 atoms, 3×3×1 k-mesh, 184 s with any restarts, on 60 CPU cores (Intel(R) Xeon(R) Processor)
VASP, r²SCAN, self-consistent, after opposite shifts of -0.2 eV on atom 6: 36 atoms, 3×3×1 k-mesh, 179 s with any restarts, on 60 CPU cores (Intel(R) Xeon(R) Processor)
```

### Limits



Further known sources of error: the choice of spin order or orbital filling.

## Charges and bonding of ZnFeNiI6 in polymorph F3

Values are weighted means over 2 orderings of this polymorph, ordering F3-15 (P1) (76%) and ordering F3-7 (Cm) (23%), which together stand for 99% of its weight at 300 K. Each one's share includes the orderings that it stands for, which have no DFT of their own.

Bader's analysis divides space at the surfaces across which the electron density has no gradient, so that each nucleus has a basin. The basins were found in the density of all electrons, rebuilt from the projector-augmented waves, with the weights of Yu and Trinkle in critic2. The smooth valence density was then added up in them, since a grid can't resolve the cusps at the nuclei.

### Ordering F3-15 (P1)

The cell has 36 atoms, and these vectors in Å, which fix the axes x, y and z and all fractional coordinates: a₁ = (8.0015, -0.0317, 0.0027); a₂ = (3.8856, 6.9968, 0.0015); a₃ = (0.9737, 0.5759, 21.4866). The density is that of r²SCAN+rVV10 in VASP at 600 eV, on a 4×4×1 mesh of k-points, and is tabulated on a grid of 144×144×360 points. A Hubbard U − J of 2.2 eV on the d shell of Fe and 2.3 eV on the d shell of Ni is added, as calculated in VASP for this composition, chosen within the range tried to match HSE06's moment, and the structure is kept as it was relaxed, without a U and with the relaxation's own spins. The spins are parallel, as in the relaxation, which need not be the lowest order.

```
       N       E                     dE             d eps       ncg     rms          rms(c)
DAV:   1     0.656406720642E+04    0.65641E+04   -0.13816E+05 11655   0.259E+03
DAV:   2     0.114473310842E+04   -0.54193E+04   -0.51354E+04 12540   0.103E+03
DAV:   3    -0.420057045101E+03   -0.15648E+04   -0.14426E+04 17460   0.680E+02
DAV:   4    -0.745528219981E+03   -0.32547E+03   -0.30090E+03 17655   0.410E+02
DAV:   5    -0.807682564436E+03   -0.62154E+02   -0.59698E+02 17925   0.206E+02
DAV:   6    -0.823068994055E+03   -0.15386E+02   -0.14990E+02 18000   0.895E+01    0.595E+01
DAV:   7    -0.728596459535E+03    0.94473E+02   -0.32300E+02 15540   0.266E+02    0.388E+01
DAV:   8    -0.729776520660E+03   -0.11801E+01   -0.59532E+01 17205   0.180E+02    0.236E+01
DAV:   9    -0.731894634027E+03   -0.21181E+01   -0.16773E+01 17865   0.526E+01    0.190E+01
DAV:  10    -0.733728494316E+03   -0.18339E+01   -0.84791E+00 16770   0.485E+01    0.271E+01
DAV:  11    -0.733847782653E+03   -0.11929E+00   -0.14236E+01 16485   0.519E+01    0.113E+01
DAV:  12    -0.735192626334E+03   -0.13448E+01   -0.28117E+00 17970   0.235E+01    0.779E+00
DAV:  13    -0.735844075519E+03   -0.65145E+00   -0.15572E+00 17400   0.178E+01    0.351E+00
DAV:  14    -0.736036390084E+03   -0.19231E+00   -0.47417E-01 17595   0.100E+01    0.190E+00
DAV:  15    -0.736098483114E+03   -0.62093E-01   -0.16962E-01 17970   0.611E+00    0.114E+00
DAV:  16    -0.736111474765E+03   -0.12992E-01   -0.53599E-02 18000   0.311E+00    0.839E-01
DAV:  17    -0.736120049812E+03   -0.85750E-02   -0.27654E-02 17220   0.331E+00    0.556E-01
DAV:  18    -0.736125802314E+03   -0.57525E-02   -0.15293E-02 17940   0.166E+00    0.439E-01
DAV:  19    -0.736129852007E+03   -0.40497E-02   -0.81987E-03 17445   0.106E+00    0.405E-01
DAV:  20    -0.736136996133E+03   -0.71441E-02   -0.88851E-03 16800   0.158E+00    0.371E-01
DAV:  21    -0.736142707686E+03   -0.57116E-02   -0.89294E-03 17580   0.117E+00    0.360E-01
DAV:  22    -0.736150081976E+03   -0.73743E-02   -0.85859E-03 16575   0.153E+00    0.356E-01
DAV:  23    -0.736156086581E+03   -0.60046E-02   -0.92677E-03 17340   0.115E+00    0.348E-01
DAV:  24    -0.736160805000E+03   -0.47184E-02   -0.55827E-03 17100   0.107E+00    0.343E-01
DAV:  25    -0.736167869126E+03   -0.70641E-02   -0.88200E-03 16350   0.134E+00    0.348E-01
DAV:  26    -0.736176435164E+03   -0.85660E-02   -0.12735E-02 16815   0.165E+00    0.363E-01
DAV:  27    -0.736173202736E+03    0.32324E-02   -0.49799E-03 16290   0.826E-01    0.354E-01
DAV:  28    -0.736172083722E+03    0.11190E-02   -0.91615E-04 15645   0.294E-01    0.359E-01
DAV:  29    -0.736164453877E+03    0.76298E-02   -0.39297E-03 16545   0.121E+00    0.364E-01
DAV:  30    -0.736163070704E+03    0.13832E-02   -0.25859E-03 16905   0.411E-01    0.371E-01
DAV:  31    -0.736170679547E+03   -0.76088E-02   -0.41742E-03 16335   0.129E+00    0.373E-01
DAV:  32    -0.736177080152E+03   -0.64006E-02   -0.84502E-03 16965   0.124E+00    0.381E-01
DAV:  33    -0.736179471377E+03   -0.23912E-02   -0.25413E-03 16395   0.480E-01    0.374E-01
DAV:  34    -0.736194527099E+03   -0.15056E-01   -0.34255E-02 16530   0.350E+00    0.377E-01
DAV:  35    -0.736205508763E+03   -0.10982E-01   -0.36297E-02 17070   0.229E+00    0.300E-01
DAV:  36    -0.736213263954E+03   -0.77552E-02   -0.14270E-02 16845   0.174E+00    0.267E-01
DAV:  37    -0.736214692010E+03   -0.14281E-02   -0.65460E-03 16680   0.850E-01    0.265E-01
DAV:  38    -0.736221731802E+03   -0.70398E-02   -0.12234E-02 16680   0.188E+00    0.237E-01
DAV:  39    -0.736227852523E+03   -0.61207E-02   -0.17276E-02 17010   0.163E+00    0.222E-01
DAV:  40    -0.736230116983E+03   -0.22645E-02   -0.41482E-03 16815   0.627E-01    0.191E-01
DAV:  41    -0.736232051654E+03   -0.19347E-02   -0.26896E-03 15945   0.574E-01    0.187E-01
DAV:  42    -0.736232909266E+03   -0.85761E-03   -0.12299E-03 16035   0.287E-01    0.183E-01
DAV:  43    -0.736232561210E+03    0.34806E-03   -0.30853E-04 14265   0.175E-01    0.188E-01
DAV:  44    -0.736232788684E+03   -0.22747E-03   -0.89736E-05  9945   0.957E-02    0.188E-01
DAV:  45    -0.736231637417E+03    0.11513E-02   -0.20698E-04 12930   0.342E-01    0.194E-01
DAV:  46    -0.736238016489E+03   -0.63791E-02   -0.14975E-02 16590   0.253E+00    0.175E-01
DAV:  47    -0.736240193628E+03   -0.21771E-02   -0.70547E-03 17070   0.452E-01    0.159E-01
DAV:  48    -0.736242653316E+03   -0.24597E-02   -0.44018E-03 16230   0.119E+00    0.177E-01
DAV:  49    -0.736244799792E+03   -0.21465E-02   -0.60491E-03 16935   0.970E-01    0.205E-01
DAV:  50    -0.736246288546E+03   -0.14888E-02   -0.28417E-03 16110   0.688E-01    0.228E-01
DAV:  51    -0.736247308503E+03   -0.10200E-02   -0.25899E-03 16365   0.715E-01    0.244E-01
DAV:  52    -0.736249614909E+03   -0.23064E-02   -0.47121E-03 16440   0.114E+00    0.194E-01
DAV:  53    -0.736250543539E+03   -0.92863E-03   -0.30126E-03 16845   0.513E-01    0.213E-01
DAV:  54    -0.736248147811E+03    0.23957E-02   -0.46192E-03 16395   0.148E+00    0.230E-01
DAV:  55    -0.736248392407E+03   -0.24460E-03   -0.17098E-03 16620   0.214E-01    0.219E-01
DAV:  56    -0.736248166043E+03    0.22636E-03   -0.20275E-04 11145   0.127E-01    0.229E-01
DAV:  57    -0.736248701603E+03   -0.53556E-03   -0.19349E-04 13185   0.288E-01    0.229E-01
DAV:  58    -0.736248427754E+03    0.27385E-03   -0.74713E-05 10845   0.197E-01    0.223E-01
DAV:  59    -0.736248446095E+03   -0.18340E-04   -0.26763E-05  9690   0.331E-02    0.223E-01
DAV:  60    -0.736249609660E+03   -0.11636E-02   -0.29955E-04 13305   0.379E-01    0.195E-01
DAV:  61    -0.736251368592E+03   -0.17589E-02   -0.22912E-03 16455   0.833E-01    0.171E-01
DAV:  62    -0.736254024480E+03   -0.26559E-02   -0.13112E-02 16575   0.206E+00    0.146E-01
DAV:  63    -0.736255838183E+03   -0.18137E-02   -0.64156E-03 16860   0.388E-01    0.159E-01
DAV:  64    -0.736257480780E+03   -0.16426E-02   -0.53264E-03 16350   0.127E+00    0.144E-01
DAV:  65    -0.736257681269E+03   -0.20049E-03   -0.22436E-03 16065   0.340E-01    0.148E-01
DAV:  66    -0.736257657708E+03    0.23560E-04   -0.32075E-04 11580   0.120E-01    0.148E-01
DAV:  67    -0.736258382808E+03   -0.72510E-03   -0.21593E-03 16185   0.880E-01    0.183E-01
DAV:  68    -0.736258853876E+03   -0.47107E-03   -0.13036E-03 16170   0.266E-01    0.182E-01
DAV:  69    -0.736259638726E+03   -0.78485E-03   -0.10161E-03 14325   0.543E-01    0.197E-01
DAV:  70    -0.736260118535E+03   -0.47981E-03   -0.13579E-03 16215   0.416E-01    0.206E-01
DAV:  71    -0.736260286483E+03   -0.16795E-03   -0.47665E-04 13515   0.302E-01    0.215E-01
DAV:  72    -0.736260584224E+03   -0.29774E-03   -0.77606E-04 14220   0.407E-01    0.217E-01
DAV:  73    -0.736260581000E+03    0.32240E-05   -0.40211E-04 15300   0.912E-02    0.211E-01
DAV:  74    -0.736260589958E+03   -0.89582E-05   -0.40767E-05  8985   0.396E-02
   1 F= -.73626059E+03 E0= -.73626059E+03  d E =-.122956E-51  mag=    23.9998
```

This is critic2's table, with the atoms in order of atomic number. Volumes are in bohr³, each of 0.14818 Å³. The last column has the valence electrons in each basin, and the columns cp, ncp and mult, which label the sites, aren't used. Nor are Pop and Lap, the sums of the whole density and its Laplacian, which the cusps spoil.

```
* Integrated atomic properties
# Integrable properties 1 to 4
# Id   cp   ncp   Name  Z   mult     Volume            Pop             Lap          electrons
  1    1    1      Fe   26  --   8.73935288E+01  2.52864294E+01  1.06034625E+00  1.49456273E+01
  2    2    2      Fe   26  --   8.73260534E+01  2.87102113E+01  1.54196543E+00  1.49450163E+01
  3    3    3      Fe   26  --   8.71495486E+01  2.47609674E+01  1.92242102E+00  1.49460350E+01
  4    4    4      Fe   26  --   8.71310161E+01  2.59809879E+01  8.66292835E-01  1.49459450E+01
  5    5    5      Ni   28  --   8.46907256E+01  2.93821599E+01 -1.40413951E+00  1.71890233E+01
  6    6    6      Ni   28  --   8.46304873E+01  2.69177384E+01 -2.81068031E+00  1.71895444E+01
  7    7    7      Ni   28  --   8.46719426E+01  2.88825715E+01 -1.95770261E+00  1.71899085E+01
  8    8    8      Ni   28  --   8.46798241E+01  2.78363235E+01 -1.62182023E+00  1.71901717E+01
  9    9    9      Zn   30  --   1.03090645E+02  2.80665347E+01 -5.02346574E+00  1.12032795E+01
  10   10   10     Zn   30  --   1.03191770E+02  3.26351376E+01  4.77641972E+00  1.12031949E+01
  11   11   11     Zn   30  --   1.03102796E+02  2.82308048E+01 -1.84900609E+00  1.12035483E+01
  12   12   12     Zn   30  --   1.03229840E+02  3.32730698E+01  5.45258330E+00  1.12032091E+01
  13   13   13     I    53  --   2.76584847E+02  5.23164535E+01  6.90938744E-01  7.44160890E+00
  14   14   14     I    53  --   2.73146756E+02  5.22185010E+01  2.08706678E+00  7.48845981E+00
  15   15   15     I    53  --   3.13633286E+02  5.17024830E+01  4.69636309E+00  7.40698892E+00
  16   16   16     I    53  --   2.70095207E+02  5.19995722E+01 -5.01455645E-01  7.44391900E+00
  17   17   17     I    53  --   2.96424388E+02  5.22193856E+01  2.00458907E+00  7.44602944E+00
  18   18   18     I    53  --   2.80021786E+02  5.43784205E+01 -5.91018190E+00  7.48480359E+00
  19   19   19     I    53  --   2.72565887E+02  5.17412610E+01  2.28417133E+00  7.48609661E+00
  20   20   20     I    53  --   3.13190592E+02  5.32829011E+01 -1.29796653E+00  7.40641365E+00
  21   21   21     I    53  --   3.25178714E+02  5.17418304E+01 -3.86244422E+00  7.39049984E+00
  22   22   22     I    53  --   3.23821325E+02  5.34489328E+01 -7.70154383E-02  7.38956876E+00
  23   23   23     I    53  --   2.75338480E+02  5.44650888E+01 -3.63777486E-01  7.49082268E+00
  24   24   24     I    53  --   2.99698538E+02  5.18235729E+01  1.02162012E+01  7.49177785E+00
  25   25   25     I    53  --   2.78885370E+02  5.85232917E+01 -4.42824916E+00  7.48502841E+00
  26   26   26     I    53  --   2.71355672E+02  5.61059880E+01 -3.19271082E+00  7.44474916E+00
  27   27   27     I    53  --   3.12249546E+02  5.19542305E+01 -1.73871045E-01  7.40589349E+00
  28   28   28     I    53  --   2.74552505E+02  5.17509216E+01  9.20349378E-01  7.48704525E+00
  29   29   29     I    53  --   2.99748500E+02  5.18486629E+01  2.57393635E+00  7.49130825E+00
  30   30   30     I    53  --   2.77671783E+02  5.16702609E+01  1.43622074E+00  7.44308562E+00
  31   31   31     I    53  --   2.71361965E+02  5.47862144E+01 -7.26306572E-01  7.44420893E+00
  32   32   32     I    53  --   3.14222319E+02  5.20809441E+01  2.30475144E+00  7.40749872E+00
  33   33   33     I    53  --   3.24383006E+02  5.19336290E+01 -5.96348706E+00  7.38970743E+00
  34   34   34     I    53  --   3.24614874E+02  5.64901889E+01  8.10128606E-01  7.38988265E+00
  35   35   35     I    53  --   2.69981022E+02  5.21576098E+01  1.06121461E+00  7.44320696E+00
  36   36   36     I    53  --   2.96516514E+02  5.17070652E+01 -5.54167956E+00  7.44689207E+00
------------------------------------------------------------------------------------------------
  Sum                            8.13553106E+03  1.61231035E+03 -1.78026482E-11  3.51999999E+02
```

critic2 took 20.8 s, reading the grids included, with 16 threads (Intel(R) Xeon(R) Processor).

The basins hold 352.000 of the cell's 352 valence electrons, and fill 1205.56 of its 1205.56 Å³. An atom's charge is the valence count that the calculation gives it, less the electrons N in its basin. Its radius is that of a sphere of the basin's volume.

The moments are sums of VASP's spin density in soft-edged spheres round the atoms, as large as can be without overlapping (radii Fe 1.27 Å, Ni 1.25 Å, I 1.18 Å). They miss the spin between the spheres, so they can lie below VASP's projected moments.

| Site | Atoms | Fractional position | Valence | N | Charge (e) | Volume (Å³) | Radius (Å) | Moment in a sphere (μB) |
| --- | --- | --- | --- | --- | --- | --- | --- | --- |
| Zn1 | 1 | 0.739 0.735 0.443 | 12 | 11.203 | +0.797 | 15.28 | 1.54 | 0.00 |
| Zn2 | 1 | 0.480 0.477 0.545 | 12 | 11.203 | +0.797 | 15.29 | 1.54 | 0.00 |
| Zn3 | 1 | 0.239 0.235 0.443 | 12 | 11.204 | +0.796 | 15.28 | 1.54 | 0.00 |
| Zn4 | 1 | 0.980 0.978 0.544 | 12 | 11.203 | +0.797 | 15.30 | 1.54 | 0.00 |
| Fe1 | 1 | 0.439 0.937 0.149 | 16 | 14.946 | +1.054 | 12.95 | 1.46 | +3.64 |
| Fe2 | 1 | 0.133 0.632 0.839 | 16 | 14.945 | +1.055 | 12.94 | 1.46 | +3.64 |
| Fe3 | 1 | 0.938 0.938 0.149 | 16 | 14.946 | +1.054 | 12.91 | 1.46 | +3.63 |
| Fe4 | 1 | 0.633 0.633 0.839 | 16 | 14.946 | +1.054 | 12.91 | 1.46 | +3.63 |
| Ni1 | 1 | 0.633 0.132 0.839 | 18 | 17.189 | +0.811 | 12.55 | 1.44 | +1.57 |
| Ni2 | 1 | 0.439 0.437 0.149 | 18 | 17.189 | +0.811 | 12.54 | 1.44 | +1.57 |
| Ni3 | 1 | 0.133 0.132 0.839 | 18 | 17.190 | +0.810 | 12.55 | 1.44 | +1.57 |
| Ni4 | 1 | 0.939 0.437 0.149 | 18 | 17.190 | +0.810 | 12.55 | 1.44 | +1.57 |
| I1 | 1 | 0.263 0.270 0.220 | 7 | 7.442 | -0.442 | 40.99 | 2.14 | +0.11 |
| I2 | 1 | 0.608 0.116 0.075 | 7 | 7.489 | -0.489 | 40.48 | 2.13 | +0.10 |
| I3 | 1 | 0.428 0.925 0.379 | 7 | 7.407 | -0.407 | 46.48 | 2.23 | 0.00 |
| I4 | 1 | 0.298 0.288 0.910 | 7 | 7.444 | -0.444 | 40.02 | 2.12 | +0.11 |
| I5 | 1 | 0.467 0.977 0.767 | 7 | 7.446 | -0.446 | 43.93 | 2.19 | +0.11 |
| I6 | 1 | 0.477 0.466 0.766 | 7 | 7.485 | -0.485 | 41.49 | 2.15 | +0.10 |
| I7 | 1 | 0.107 0.116 0.076 | 7 | 7.486 | -0.486 | 40.39 | 2.13 | +0.10 |
| I8 | 1 | 0.658 0.155 0.608 | 7 | 7.406 | -0.406 | 46.41 | 2.23 | 0.00 |
| I9 | 1 | 0.667 0.665 0.557 | 7 | 7.391 | -0.391 | 48.19 | 2.26 | 0.00 |
| I10 | 1 | 0.428 0.425 0.431 | 7 | 7.390 | -0.390 | 47.99 | 2.25 | 0.00 |
| I11 | 1 | 0.290 0.798 0.913 | 7 | 7.491 | -0.491 | 40.80 | 2.14 | +0.10 |
| I12 | 1 | 0.269 0.758 0.224 | 7 | 7.492 | -0.492 | 44.41 | 2.20 | +0.10 |
| I13 | 1 | 0.771 0.758 0.222 | 7 | 7.485 | -0.485 | 41.33 | 2.14 | +0.10 |
| I14 | 1 | 0.116 0.604 0.078 | 7 | 7.445 | -0.445 | 40.21 | 2.13 | +0.11 |
| I15 | 1 | 0.927 0.423 0.380 | 7 | 7.406 | -0.406 | 46.27 | 2.23 | 0.00 |
| I16 | 1 | 0.789 0.799 0.913 | 7 | 7.487 | -0.487 | 40.68 | 2.13 | +0.10 |
| I17 | 1 | 0.975 0.465 0.765 | 7 | 7.491 | -0.491 | 44.42 | 2.20 | +0.10 |
| I18 | 1 | 0.969 0.977 0.768 | 7 | 7.443 | -0.443 | 41.15 | 2.14 | +0.11 |
| I19 | 1 | 0.616 0.604 0.078 | 7 | 7.444 | -0.444 | 40.21 | 2.13 | +0.11 |
| I20 | 1 | 0.158 0.657 0.608 | 7 | 7.407 | -0.407 | 46.56 | 2.23 | 0.00 |
| I21 | 1 | 0.167 0.165 0.557 | 7 | 7.390 | -0.390 | 48.07 | 2.26 | 0.00 |
| I22 | 1 | 0.929 0.924 0.430 | 7 | 7.390 | -0.390 | 48.10 | 2.26 | 0.00 |
| I23 | 1 | 0.799 0.287 0.910 | 7 | 7.443 | -0.443 | 40.01 | 2.12 | +0.11 |
| I24 | 1 | 0.761 0.270 0.221 | 7 | 7.447 | -0.447 | 43.94 | 2.19 | +0.11 |

For an error bar the charges were found again in r²SCAN+U with lighter settings: 500 eV, a 2×2×1 mesh, a grid of 120×120×300 points and no rVV10.

```
* Integrated atomic properties
# Integrable properties 1 to 4
# Id   cp   ncp   Name  Z   mult     Volume            Pop             Lap          electrons
  1    1    1      Fe   26  --   8.69188336E+01  2.46377783E+01  3.26799324E+00  1.49312007E+01
  2    2    2      Fe   26  --   8.70401411E+01  2.52761249E+01  1.03654802E+00  1.49315141E+01
  3    3    3      Fe   26  --   8.68420433E+01  2.39270728E+01  2.23263740E+00  1.49332794E+01
  4    4    4      Fe   26  --   8.66989484E+01  2.77529888E+01  4.56971529E+00  1.49326765E+01
  5    5    5      Ni   28  --   8.43781232E+01  2.77196497E+01 -2.05163855E+00  1.71812251E+01
  6    6    6      Ni   28  --   8.43035456E+01  2.63081401E+01 -2.45578373E+00  1.71805756E+01
  7    7    7      Ni   28  --   8.41909582E+01  2.94567322E+01 -2.57133604E+00  1.71700135E+01
  8    8    8      Ni   28  --   8.42130500E+01  2.66582009E+01 -2.18980734E+00  1.71701309E+01
  9    9    9      Zn   30  --   1.02822483E+02  3.19842117E+01  5.91928067E+00  1.11970478E+01
  10   10   10     Zn   30  --   1.02917383E+02  2.79900004E+01  4.33402026E+00  1.11964819E+01
  11   11   11     Zn   30  --   1.02834246E+02  3.12832035E+01  3.77646695E+00  1.11971162E+01
  12   12   12     Zn   30  --   1.02963206E+02  2.81974570E+01  4.58463424E+00  1.11968612E+01
  13   13   13     I    53  --   2.76712392E+02  5.21976361E+01 -2.40104744E+00  7.44876087E+00
  14   14   14     I    53  --   2.73184132E+02  5.16374394E+01  9.65403587E+00  7.49504608E+00
  15   15   15     I    53  --   3.13768875E+02  5.24098171E+01 -2.53535873E+00  7.41117196E+00
  16   16   16     I    53  --   2.70191152E+02  5.22327181E+01 -2.40438955E+00  7.44985331E+00
  17   17   17     I    53  --   2.96770318E+02  5.34653744E+01 -2.71348364E+00  7.45358960E+00
  18   18   18     I    53  --   2.80069967E+02  5.84434024E+01 -1.00192580E+01  7.49217604E+00
  19   19   19     I    53  --   2.72963566E+02  6.02356712E+01 -5.57323610E+00  7.49376154E+00
  20   20   20     I    53  --   3.13299016E+02  5.13265375E+01 -7.47503709E+00  7.41058447E+00
  21   21   21     I    53  --   3.25357443E+02  5.46256374E+01  1.44013583E+00  7.39278210E+00
  22   22   22     I    53  --   3.23957257E+02  5.23255968E+01  1.45665461E+00  7.39149959E+00
  23   23   23     I    53  --   2.75746011E+02  5.40034940E+01  5.43512246E-01  7.49752267E+00
  24   24   24     I    53  --   2.99976740E+02  5.44262376E+01 -1.46986294E+00  7.49922273E+00
  25   25   25     I    53  --   2.79065463E+02  5.13337030E+01  9.00780086E-01  7.49192923E+00
  26   26   26     I    53  --   2.71501169E+02  5.15933759E+01 -4.69564617E+00  7.45125307E+00
  27   27   27     I    53  --   3.12405314E+02  5.57474349E+01 -9.42969630E+00  7.41043334E+00
  28   28   28     I    53  --   2.74478683E+02  5.20536119E+01  1.58406362E+00  7.49372655E+00
  29   29   29     I    53  --   2.99965962E+02  5.16452569E+01  9.61278366E+00  7.49745205E+00
  30   30   30     I    53  --   2.77766517E+02  5.12582551E+01  2.19340905E+00  7.44907718E+00
  31   31   31     I    53  --   2.71642815E+02  5.14083374E+01 -1.51434238E-01  7.45189313E+00
  32   32   32     I    53  --   3.14362778E+02  5.14065288E+01 -3.91042533E+00  7.41211627E+00
  33   33   33     I    53  --   3.24569025E+02  5.35664857E+01  1.95262866E+00  7.39200986E+00
  34   34   34     I    53  --   3.24769867E+02  5.23505524E+01  9.85232386E-01  7.39209768E+00
  35   35   35     I    53  --   2.70223439E+02  5.21578192E+01  7.63173580E-01  7.45047334E+00
  36   36   36     I    53  --   2.96660201E+02  5.13988621E+01  1.23973549E+00  7.45344399E+00
------------------------------------------------------------------------------------------------
  Sum                            8.13553106E+03  1.60444135E+03  6.49635901E-12  3.52000000E+02
```

critic2 took 13.1 s, reading the grids included, with 16 threads (Intel(R) Xeon(R) Processor).

Then they were found with those settings in the hybrid HSE06, with no U.

```
       N       E                     dE             d eps       ncg     rms          rms(c)
DAV:   1    -0.145545753736E+03   -0.14555E+03   -0.51301E+00  6225   0.241E+01    0.151E+00
DAV:   2    -0.145621918942E+03   -0.76165E-01   -0.93227E-01  6450   0.107E+01    0.988E-01
DAV:   3    -0.145634161841E+03   -0.12243E-01   -0.17177E-01  6390   0.433E+00    0.734E-01
DAV:   4    -0.145636780287E+03   -0.26184E-02   -0.53365E-02  6375   0.290E+00    0.542E-01
DAV:   5    -0.145636767681E+03    0.12606E-04   -0.17067E-02  4950   0.171E+00    0.424E-01
DAV:   6    -0.145636819016E+03   -0.51335E-04   -0.71358E-03  4035   0.713E-01    0.342E-01
DAV:   7    -0.145636709444E+03    0.10957E-03   -0.27696E-03  3405   0.740E-01    0.269E-01
DAV:   8    -0.145636607877E+03    0.10157E-03   -0.10732E-03  2685   0.460E-01    0.207E-01
DAV:   9    -0.145636581334E+03    0.26543E-04   -0.81592E-04  2460   0.397E-01    0.160E-01
DAV:  10    -0.145636575628E+03    0.57054E-05   -0.57608E-04  2355   0.353E-01    0.126E-01
DAV:  11    -0.145636588654E+03   -0.13026E-04   -0.50539E-04  2250   0.346E-01    0.991E-02
DAV:  12    -0.145636621295E+03   -0.32641E-04   -0.52978E-04  2160   0.303E-01    0.799E-02
DAV:  13    -0.145636660480E+03   -0.39185E-04   -0.48151E-04  2160   0.335E-01    0.659E-02
DAV:  14    -0.145636694976E+03   -0.34497E-04   -0.36281E-04  2055   0.278E-01
   1 F= -.14563669E+03 E0= -.14563669E+03  d E =-.111082E-59  mag=    24.0000
```

```
* Integrated atomic properties
# Integrable properties 1 to 4
# Id   cp   ncp   Name  Z   mult     Volume            Pop             Lap          electrons
  1    1    1      Fe   26  --   8.80385406E+01  2.46515171E+01  3.34010721E+00  1.49446153E+01
  2    2    2      Fe   26  --   8.81437362E+01  2.52890291E+01  1.21724594E+00  1.49445012E+01
  3    3    3      Fe   26  --   8.79589038E+01  2.39403919E+01  2.65258285E+00  1.49462484E+01
  4    4    4      Fe   26  --   8.78183465E+01  2.77667077E+01  4.72481800E+00  1.49464930E+01
  5    5    5      Ni   28  --   8.54769022E+01  2.77404508E+01 -2.46049653E+00  1.72018935E+01
  6    6    6      Ni   28  --   8.54144651E+01  2.63292534E+01 -2.85488118E+00  1.72015003E+01
  7    7    7      Ni   28  --   8.53464636E+01  2.94801062E+01 -2.91087474E+00  1.71932911E+01
  8    8    8      Ni   28  --   8.53751694E+01  2.66817943E+01 -2.62628301E+00  1.71934657E+01
  9    9    9      Zn   30  --   1.01720711E+02  3.19616436E+01  5.96146446E+00  1.11747906E+01
  10   10   10     Zn   30  --   1.01820032E+02  2.79676620E+01  4.76323184E+00  1.11744001E+01
  11   11   11     Zn   30  --   1.01730996E+02  3.12606732E+01  3.96066841E+00  1.11748739E+01
  12   12   12     Zn   30  --   1.01861139E+02  2.81750352E+01  4.88256304E+00  1.11747021E+01
  13   13   13     I    53  --   2.76016122E+02  5.21868668E+01 -2.17143880E+00  7.43781294E+00
  14   14   14     I    53  --   2.72565711E+02  5.16279705E+01  9.04706902E+00  7.48524604E+00
  15   15   15     I    53  --   3.14284682E+02  5.24209207E+01 -2.40585706E+00  7.42281339E+00
  16   16   16     I    53  --   2.69566626E+02  5.22221490E+01 -2.16182944E+00  7.43876591E+00
  17   17   17     I    53  --   2.96158902E+02  5.34545090E+01 -2.37081875E+00  7.44261685E+00
  18   18   18     I    53  --   2.79351418E+02  5.84331025E+01 -9.22774225E+00  7.48176412E+00
  19   19   19     I    53  --   2.72503364E+02  6.02310467E+01 -5.39300247E+00  7.48868694E+00
  20   20   20     I    53  --   3.13812469E+02  5.13375049E+01 -7.24392316E+00  7.42214644E+00
  21   21   21     I    53  --   3.26055791E+02  5.46369070E+01  8.38540668E-01  7.40477506E+00
  22   22   22     I    53  --   3.24656331E+02  5.23368604E+01  9.34247348E-01  7.40339603E+00
  23   23   23     I    53  --   2.75363958E+02  5.39998811E+01  4.50539822E-01  7.49334271E+00
  24   24   24     I    53  --   2.99375650E+02  5.44165312E+01 -1.38922992E+00  7.48956549E+00
  25   25   25     I    53  --   2.78544734E+02  5.13287316E+01  7.95720154E-01  7.48669554E+00
  26   26   26     I    53  --   2.70850300E+02  5.15826255E+01 -4.16093163E+00  7.44008077E+00
  27   27   27     I    53  --   3.12915720E+02  5.57584029E+01 -9.07523062E+00  7.42194307E+00
  28   28   28     I    53  --   2.73902920E+02  5.20443691E+01  1.46772367E+00  7.48407347E+00
  29   29   29     I    53  --   2.99590131E+02  5.16410691E+01  8.75977083E+00  7.49306361E+00
  30   30   30     I    53  --   2.77042139E+02  5.12471382E+01  2.12923673E+00  7.43768664E+00
  31   31   31     I    53  --   2.71018145E+02  5.13982600E+01 -1.03651436E-01  7.44137264E+00
  32   32   32     I    53  --   3.14870258E+02  5.14174915E+01 -3.81462645E+00  7.42365577E+00
  33   33   33     I    53  --   3.25265316E+02  5.35777659E+01  1.53542600E+00  7.40400561E+00
  34   34   34     I    53  --   3.25469359E+02  5.23617964E+01  7.17164048E-01  7.40397949E+00
  35   35   35     I    53  --   2.69602609E+02  5.21472014E+01  9.68704091E-01  7.43934264E+00
  36   36   36     I    53  --   2.96043001E+02  5.13878071E+01  1.22399335E+00  7.44239337E+00
------------------------------------------------------------------------------------------------
  Sum                            8.13553106E+03  1.60444117E+03 -3.22781801E-11  3.52000000E+02
```

The error bar is the root of the sum of the squares of the two changes in each element's mean. It covers the settings and the choice between these two functionals, and not the choice of how to divide space.

| Element | First run (e) | Lighter settings (e) | HSE06 (e) | ± |
| --- | --- | --- | --- | --- |
| Zn | +0.797 | +0.803 | +0.825 | 0.023 |
| Fe | +1.054 | +1.068 | +1.055 | 0.019 |
| Ni | +0.810 | +0.825 | +0.802 | 0.026 |
| I | -0.444 | -0.449 | -0.447 | 0.006 |

Hirshfeld's rule divides space otherwise. It shares the density at each point among the atoms in proportion to their free, neutral densities, and usually gives smaller charges. Here it was applied to the smooth valence density of the first run.

```
* Integrated atomic properties
# Integrable properties 1 to 4
# Id   cp   ncp   Name  Z   mult     Volume            Pop             Lap          electrons
  1    1    1      Fe   26  --   1.43097636E+02  2.62449624E+01  9.27001626E-01  1.58482551E+01
  2    2    2      Fe   26  --   1.42828527E+02  2.96690950E+01  9.08808296E-01  1.58479825E+01
  3    3    3      Fe   26  --   1.44237331E+02  2.57210659E+01  9.26684322E-01  1.58497391E+01
  4    4    4      Fe   26  --   1.43925198E+02  2.69416972E+01  9.20881086E-01  1.58502225E+01
  5    5    5      Ni   28  --   1.25480587E+02  3.01504665E+01  4.48772971E-01  1.79036215E+01
  6    6    6      Ni   28  --   1.26621115E+02  2.76867834E+01  4.59983547E-01  1.79047109E+01
  7    7    7      Ni   28  --   1.26411926E+02  2.96509178E+01  4.50769163E-01  1.79045122E+01
  8    8    8      Ni   28  --   1.25706621E+02  2.86046445E+01  4.58345536E-01  1.79046095E+01
  9    9    9      Zn   30  --   1.49189852E+02  2.86507745E+01  1.13813146E-01  1.17553915E+01
  10   10   10     Zn   30  --   1.49251456E+02  3.32194517E+01  8.64185299E-02  1.17553957E+01
  11   11   11     Zn   30  --   1.49251117E+02  2.88150726E+01  1.10435569E-01  1.17556447E+01
  12   12   12     Zn   30  --   1.49329880E+02  3.38573217E+01  8.41602643E-02  1.17553368E+01
  13   13   13     I    53  --   2.53773868E+02  5.19028136E+01 -2.97771076E-01  7.05585700E+00
  14   14   14     I    53  --   2.47871713E+02  5.17697774E+01 -3.86120820E-01  7.06703084E+00
  15   15   15     I    53  --   2.90265053E+02  5.14075256E+01 -7.31800010E-02  7.12765266E+00
  16   16   16     I    53  --   2.47136250E+02  5.15827978E+01 -2.97955589E-01  7.05481295E+00
  17   17   17     I    53  --   2.71504523E+02  5.18048625E+01 -3.04024693E-01  7.05873482E+00
  18   18   18     I    53  --   2.54869257E+02  5.39279114E+01 -3.78992699E-01  7.06243962E+00
  19   19   19     I    53  --   2.47429984E+02  5.12908264E+01 -3.82275059E-01  7.06355967E+00
  20   20   20     I    53  --   2.90229647E+02  5.29879221E+01 -5.93359574E-02  7.12708353E+00
  21   21   21     I    53  --   3.02852107E+02  5.14529382E+01 -3.33747930E-02  7.11805595E+00
  22   22   22     I    53  --   3.01712431E+02  5.31598755E+01 -3.24549931E-02  7.11702707E+00
  23   23   23     I    53  --   2.49884992E+02  5.40179757E+01 -3.87461371E-01  7.07063789E+00
  24   24   24     I    53  --   2.72576435E+02  5.13745146E+01 -3.94244329E-01  7.06927632E+00
  25   25   25     I    53  --   2.54036782E+02  5.80733757E+01 -3.86559121E-01  7.06333214E+00
  26   26   26     I    53  --   2.48071112E+02  5.56920121E+01 -3.09150046E-01  7.05828589E+00
  27   27   27     I    53  --   2.89316505E+02  5.16596853E+01 -6.98002292E-02  7.12701473E+00
  28   28   28     I    53  --   2.49258715E+02  5.12990106E+01 -3.82816184E-01  7.06288337E+00
  29   29   29     I    53  --   2.72889559E+02  5.14010395E+01 -3.86738665E-01  7.07032914E+00
  30   30   30     I    53  --   2.54518306E+02  5.12540619E+01 -2.95576301E-01  7.05469435E+00
  31   31   31     I    53  --   2.48074153E+02  5.43711067E+01 -3.06646502E-01  7.05668798E+00
  32   32   32     I    53  --   2.90940127E+02  5.17857254E+01 -5.95478431E-02  7.12788023E+00
  33   33   33     I    53  --   3.02247083E+02  5.16449460E+01 -3.09992469E-02  7.11751062E+00
  34   34   34     I    53  --   3.02333827E+02  5.62010411E+01 -3.57996893E-02  7.11723327E+00
  35   35   35     I    53  --   2.47097691E+02  5.17445885E+01 -2.95928443E-01  7.05783996E+00
  36   36   36     I    53  --   2.71309695E+02  5.12917590E+01 -3.09320406E-01  7.05871731E+00
------------------------------------------------------------------------------------------------
  Sum                            8.13553106E+03  1.61231035E+03 -8.72672545E-10  3.51999999E+02
```

critic2 took 28.0 s, reading the grids included, with 16 threads (Intel(R) Xeon(R) Processor).

| Element | Valence | Mean N | Hirshfeld charge (e) | Bader charge (e) |
| --- | --- | --- | --- | --- |
| Zn | 12 | 11.755 | +0.245 | +0.797 |
| Fe | 16 | 15.849 | +0.151 | +1.054 |
| Ni | 18 | 17.904 | +0.096 | +0.810 |
| I | 7 | 7.082 | -0.082 | -0.444 |

The nominal charges are oxidation states that were assumed with the composition, and not calculated, so they need not be this structure's. Against them the mean Bader charges are Zn +0.80 for +2 (40%), Fe +1.05 for +2 (53%), Ni +0.81 for +2 (41%) and I -0.44 for -1 (44%).

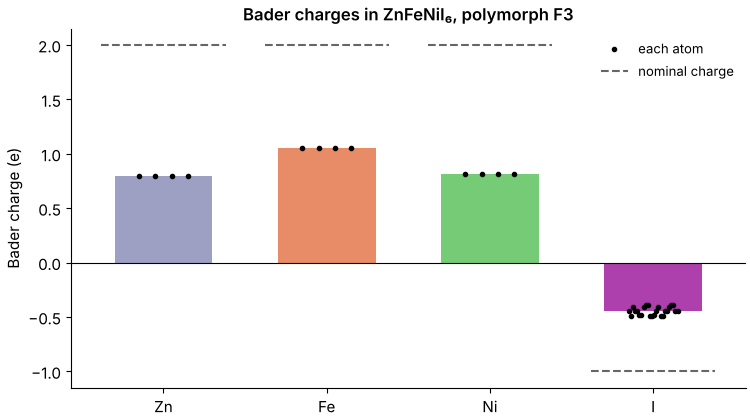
Ordering F3-15 (P1). The Bader charge of each atom (dots) and each element's mean (bars), with the assumed nominal charges (dashed).

Neighbours are pairs with no third atom in the sphere that they span, and within 1.2 times either atom's nearest distance, with each distance scaled by the two covalent radii. A contact with under a fifth of the density of the densest one between the same elements is left out, as is one whose line dips twice. Along each pair's straight line the density of all electrons was interpolated, and its least value found. That lies close to the bond critical point of an unbent bond. It is low where closed shells touch, and higher where electrons are shared. Its place divides the distance into two radii.

| Pair | Distance (Å) | In the cell | Least density (e/Å³) | First radius (Å) | Second radius (Å) |
| --- | --- | --- | --- | --- | --- |
| Zn2–I10 | 2.593 | 1 | 0.398 | 1.11 | 1.48 |
| Zn3–I21 | 2.593 | 1 | 0.398 | 1.11 | 1.48 |
| Zn4–I22 | 2.593 | 1 | 0.398 | 1.11 | 1.48 |
| Zn1–I9 | 2.594 | 1 | 0.397 | 1.12 | 1.48 |
| Zn3–I10 | 2.607 | 1 | 0.388 | 1.12 | 1.49 |
| Zn1–I22 | 2.608 | 1 | 0.387 | 1.12 | 1.49 |
| Zn2–I9 | 2.609 | 1 | 0.387 | 1.12 | 1.49 |
| Zn4–I21 | 2.609 | 1 | 0.387 | 1.12 | 1.49 |
| Zn1–I15 | 2.618 | 1 | 0.380 | 1.13 | 1.49 |
| Zn4–I8 | 2.618 | 1 | 0.380 | 1.13 | 1.49 |
| Zn3–I15 | 2.619 | 1 | 0.379 | 1.13 | 1.49 |
| Zn3–I3 | 2.619 | 1 | 0.379 | 1.13 | 1.49 |
| Zn2–I20 | 2.620 | 1 | 0.379 | 1.13 | 1.49 |
| Zn2–I8 | 2.620 | 1 | 0.379 | 1.13 | 1.49 |
| Zn4–I20 | 2.620 | 1 | 0.379 | 1.13 | 1.49 |
| Zn1–I3 | 2.621 | 1 | 0.378 | 1.13 | 1.49 |
| Ni2–I1 | 2.748 | 1 | 0.286 | 1.13 | 1.62 |
| Ni3–I18 | 2.750 | 1 | 0.285 | 1.13 | 1.62 |
| Ni3–I4 | 2.751 | 1 | 0.285 | 1.13 | 1.62 |
| Ni2–I19 | 2.754 | 1 | 0.283 | 1.13 | 1.62 |
| Ni1–I23 | 2.756 | 1 | 0.283 | 1.13 | 1.63 |
| Ni4–I14 | 2.759 | 1 | 0.281 | 1.13 | 1.63 |
| Ni3–I23 | 2.764 | 1 | 0.280 | 1.13 | 1.63 |
| Ni4–I1 | 2.766 | 1 | 0.279 | 1.13 | 1.63 |
| Ni1–I18 | 2.768 | 1 | 0.278 | 1.13 | 1.63 |
| Ni2–I14 | 2.768 | 1 | 0.278 | 1.13 | 1.63 |
| Ni1–I5 | 2.769 | 1 | 0.276 | 1.14 | 1.63 |
| Ni3–I5 | 2.769 | 1 | 0.278 | 1.14 | 1.63 |
| Ni2–I24 | 2.770 | 1 | 0.277 | 1.14 | 1.63 |
| Ni1–I4 | 2.771 | 1 | 0.276 | 1.14 | 1.63 |
| Ni4–I24 | 2.771 | 1 | 0.275 | 1.14 | 1.63 |
| Ni4–I19 | 2.772 | 1 | 0.276 | 1.14 | 1.64 |
| Ni1–I6 | 2.776 | 1 | 0.271 | 1.14 | 1.64 |
| Ni4–I13 | 2.776 | 1 | 0.272 | 1.14 | 1.64 |
| Ni4–I7 | 2.779 | 1 | 0.270 | 1.14 | 1.64 |
| Ni1–I16 | 2.786 | 1 | 0.266 | 1.14 | 1.64 |
| Ni2–I2 | 2.787 | 1 | 0.266 | 1.14 | 1.64 |
| Ni3–I11 | 2.794 | 1 | 0.263 | 1.15 | 1.65 |
| Ni2–I12 | 2.797 | 1 | 0.261 | 1.15 | 1.65 |
| Ni3–I17 | 2.798 | 1 | 0.261 | 1.15 | 1.65 |
| Fe3–I13 | 2.788 | 1 | 0.289 | 1.17 | 1.62 |
| Fe4–I6 | 2.790 | 1 | 0.290 | 1.17 | 1.62 |
| Fe3–I7 | 2.791 | 1 | 0.288 | 1.17 | 1.62 |
| Fe4–I16 | 2.792 | 1 | 0.289 | 1.17 | 1.62 |
| Fe1–I2 | 2.806 | 1 | 0.281 | 1.18 | 1.63 |
| Fe2–I11 | 2.812 | 1 | 0.275 | 1.18 | 1.63 |
| Fe1–I12 | 2.816 | 1 | 0.276 | 1.18 | 1.63 |
| Fe2–I17 | 2.816 | 1 | 0.273 | 1.18 | 1.63 |
| Fe2–I18 | 2.825 | 1 | 0.262 | 1.19 | 1.64 |
| Fe2–I4 | 2.826 | 1 | 0.261 | 1.19 | 1.64 |
| Fe1–I1 | 2.828 | 1 | 0.259 | 1.19 | 1.64 |
| Fe1–I19 | 2.829 | 1 | 0.258 | 1.19 | 1.64 |
| Fe4–I5 | 2.830 | 1 | 0.256 | 1.19 | 1.64 |
| Fe4–I23 | 2.830 | 1 | 0.256 | 1.19 | 1.64 |
| Fe3–I14 | 2.832 | 1 | 0.256 | 1.19 | 1.64 |
| Fe3–I24 | 2.833 | 1 | 0.256 | 1.19 | 1.64 |
| Fe1–I13 | 2.838 | 1 | 0.250 | 1.19 | 1.65 |
| Fe2–I6 | 2.840 | 1 | 0.249 | 1.19 | 1.65 |
| Fe1–I7 | 2.845 | 1 | 0.247 | 1.19 | 1.65 |
| Fe2–I16 | 2.845 | 1 | 0.247 | 1.19 | 1.65 |
| Fe3–I2 | 2.845 | 1 | 0.247 | 1.19 | 1.65 |
| Fe4–I11 | 2.848 | 1 | 0.246 | 1.20 | 1.65 |
| Fe4–I17 | 2.852 | 1 | 0.244 | 1.20 | 1.65 |
| Fe3–I12 | 2.856 | 1 | 0.242 | 1.20 | 1.66 |

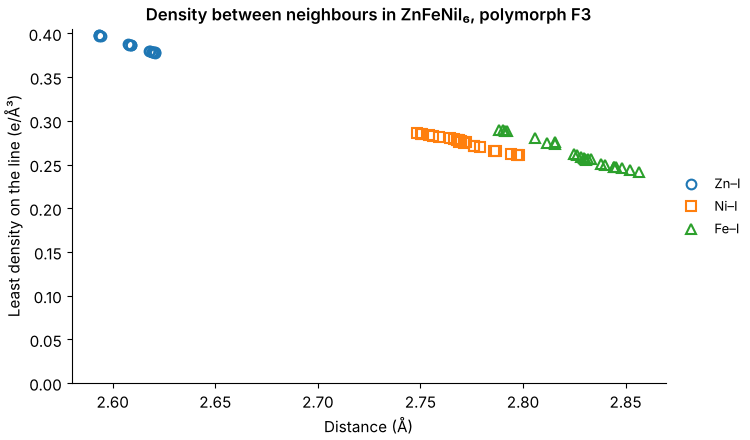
Ordering F3-15 (P1). The least electron density on the straight line between each pair of neighbours, against their distance.

This is the density in e/Å³ along the densest contact of each pair of elements, against the share of the way from the first atom to the second.

| Share | Zn–I, 2.59 Å | Ni–I, 2.75 Å | Fe–I, 2.79 Å |
| --- | --- | --- | --- |
| 0.15 | 20.9 | 14.3 | 13.5 |
| 0.20 | 6.61 | 4.59 | 4.95 |
| 0.25 | 2.23 | 1.53 | 1.75 |
| 0.30 | 0.932 | 0.627 | 0.713 |
| 0.35 | 0.529 | 0.357 | 0.385 |
| 0.40 | 0.412 | 0.289 | 0.296 |
| 0.45 | 0.404 | 0.3 | 0.299 |
| 0.50 | 0.457 | 0.356 | 0.35 |
| 0.55 | 0.559 | 0.455 | 0.445 |
| 0.60 | 0.72 | 0.609 | 0.595 |
| 0.65 | 0.985 | 0.848 | 0.824 |
| 0.70 | 1.58 | 1.3 | 1.25 |
| 0.75 | 3.48 | 2.65 | 2.48 |
| 0.80 | 10.2 | 7.82 | 7.28 |
| 0.85 | 27.9 | 24 | 22.9 |

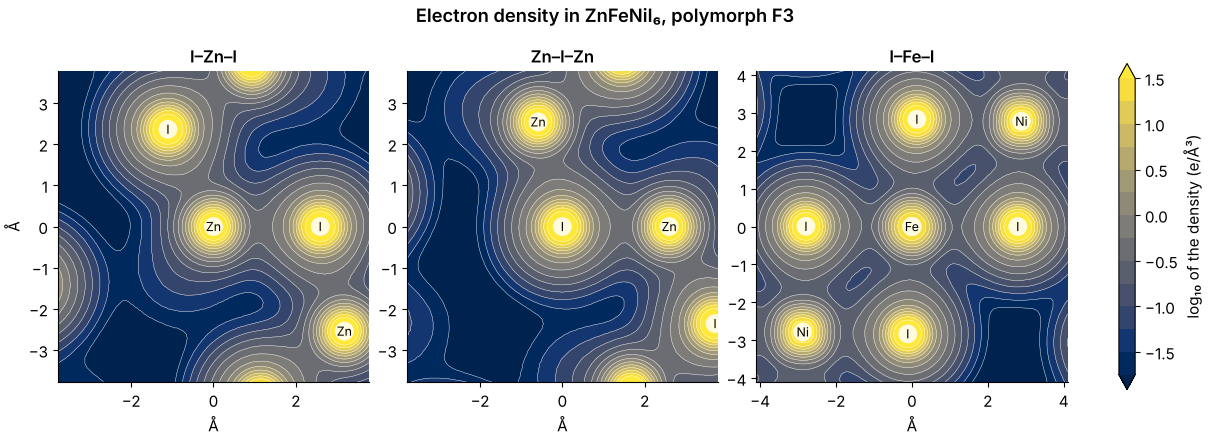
Ordering F3-15 (P1). The density of all electrons in planes through I–Zn–I, Zn–I–Zn and I–Fe–I, with contours a quarter of a decade apart. Atoms within 0.35 Å of a plane are labelled.

The electron localisation function, ELF, is near 1 where electrons pair, 0.5 in a uniform gas, and near 0 between closed shells. It was found from the smooth valence orbitals, as the mean of the two spins', on a grid of 48×48×140 points, so it is only qualitative near a nucleus, and means nothing inside the cores. These are its values along the same lines.

| Share | Zn–I | Ni–I | Fe–I |
| --- | --- | --- | --- |
| 0.25 | 0.13 | 0.18 | 0.41 |
| 0.30 | 0.18 | 0.10 | 0.19 |
| 0.35 | 0.19 | 0.08 | 0.14 |
| 0.40 | 0.25 | 0.18 | 0.28 |
| 0.45 | 0.47 | 0.43 | 0.50 |
| 0.50 | 0.70 | 0.69 | 0.69 |
| 0.55 | 0.82 | 0.83 | 0.82 |
| 0.60 | 0.85 | 0.88 | 0.88 |
| 0.65 | 0.86 | 0.89 | 0.89 |
| 0.70 | 0.83 | 0.88 | 0.88 |
| 0.75 | 0.78 | 0.84 | 0.84 |

| Pair | Mean ELF where the density is least |
| --- | --- |
| Zn–I | 0.35 |
| Ni–I | 0.22 |
| Fe–I | 0.27 |

Its maxima above 0.6 that lie over 0.45 Å from every nucleus mark bonding pairs, lone pairs, or the closed outer shell of an anion or a cation. One this close to a heavy atom can lie inside its core. In a void with almost no density the function is unreliable. Those over 0.5 Å beyond the nearest atom's covalent radius aren't listed. This is the highest beside each site.

| Nearest site | ELF | Fractional position | Distance (Å) | Next nearest | Its distance (Å) |
| --- | --- | --- | --- | --- | --- |
| I21 | 0.92 | 0.292 0.062 0.571 | 0.99 | Zn4 | 2.97 |
| I9 | 0.92 | 0.792 0.562 0.571 | 0.99 | Zn2 | 2.97 |
| I22 | 0.92 | 0.833 0.042 0.414 | 0.94 | Zn1 | 2.93 |
| I10 | 0.92 | 0.333 0.542 0.414 | 0.94 | Zn3 | 2.93 |
| I15 | 0.92 | 0.979 0.458 0.343 | 0.98 | Zn3 | 2.95 |
| I8 | 0.92 | 0.708 0.188 0.643 | 0.97 | Zn4 | 2.90 |
| I3 | 0.92 | 0.354 0.854 0.386 | 1.00 | Zn3 | 3.04 |
| I20 | 0.92 | 0.208 0.688 0.643 | 0.95 | Zn2 | 2.90 |
| I1 | 0.92 | 0.250 0.292 0.264 | 0.96 | Ni2 | 3.30 |
| I18 | 0.92 | 0.979 0.000 0.721 | 1.02 | Ni3 | 3.30 |
| I4 | 0.92 | 0.292 0.271 0.957 | 1.01 | Ni3 | 3.34 |
| I5 | 0.92 | 0.458 0.000 0.721 | 1.00 | Ni3 | 3.36 |
| I23 | 0.92 | 0.792 0.271 0.957 | 1.01 | Ni1 | 3.35 |
| I19 | 0.92 | 0.646 0.562 0.036 | 0.96 | Ni4 | 3.24 |
| I14 | 0.92 | 0.146 0.562 0.036 | 0.96 | Ni2 | 3.24 |
| I24 | 0.92 | 0.750 0.292 0.264 | 0.95 | Ni4 | 3.30 |
| I6 | 0.91 | 0.500 0.458 0.721 | 0.97 | I8 | 3.28 |
| I13 | 0.91 | 0.792 0.750 0.264 | 0.92 | Fe3 | 3.30 |
| I16 | 0.91 | 0.771 0.812 0.957 | 0.97 | Ni1 | 3.34 |
| I7 | 0.91 | 0.104 0.125 0.029 | 1.02 | I23 | 3.36 |
| I17 | 0.91 | 0.000 0.438 0.721 | 0.96 | Ni3 | 3.27 |
| I11 | 0.91 | 0.250 0.812 0.957 | 0.97 | Ni3 | 3.34 |
| I2 | 0.91 | 0.604 0.125 0.029 | 1.00 | I4 | 3.37 |
| I12 | 0.91 | 0.271 0.750 0.271 | 1.03 | I3 | 3.35 |
| Fe3 | 0.68 | 0.896 0.000 0.143 | 0.47 | I2 | 2.53 |
| Fe1 | 0.68 | 0.396 0.000 0.143 | 0.47 | I7 | 2.52 |
| Fe4 | 0.68 | 0.625 0.604 0.857 | 0.46 | I23 | 2.48 |

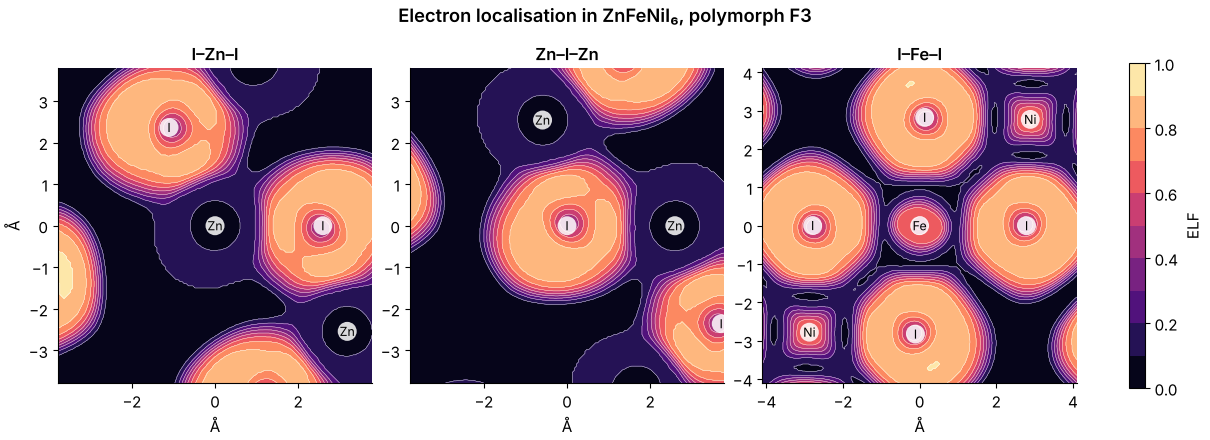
Ordering F3-15 (P1). The electron localisation function of the valence electrons in planes through I–Zn–I, Zn–I–Zn and I–Fe–I. Atoms within 0.35 Å of a plane are labelled, and values inside their cores mean nothing. Any specks or ragged edges where the density is low are numerical noise.

VASP averages an electron's electrostatic energy in the smooth density over a small sphere round each nucleus. Between atoms of one element, a lower energy tends to bind the core electrons more tightly. It isn't a core level, which also feels exchange and correlation, and the true shape of the atom's own shells inside its sphere. So calculated core levels can split by more or less. These are VASP's values in eV, with the atoms in order of atomic number.

```
 average (electrostatic) potential at core
       1 -93.0846       2 -93.0985       3 -93.0583       4 -93.0544       5 -91.0005
       6 -90.9793       7 -90.9720       8 -90.9868       9 -70.6918      10 -70.6920
      11 -70.6896      12 -70.6917      13 -97.2974      14 -97.2839      15 -97.2122
      16 -97.3223      17 -97.2846      18 -97.3150      19 -97.3049      20 -97.2109
      21 -97.2605      22 -97.2646      23 -97.2656      24 -97.2677      25 -97.3053
      26 -97.2896      27 -97.2081      28 -97.3247      29 -97.2595      30 -97.3200
      31 -97.3009      32 -97.2136      33 -97.2610      34 -97.2667      35 -97.2870
      36 -97.2824
```

| Site | Energy at the core (eV) | Below the element's mean (eV) | Madelung potential of the Bader charges (V) | Of the nominal charges (V) |
| --- | --- | --- | --- | --- |
| Zn1 | -70.692 | 0.00 | -5.58 | -13.57 |
| Zn2 | -70.692 | 0.00 | -5.59 | -13.57 |
| Zn3 | -70.690 | 0.00 | -5.57 | -13.56 |
| Zn4 | -70.692 | 0.00 | -5.58 | -13.56 |
| Fe1 | -93.085 | +0.01 | -6.73 | -13.26 |
| Fe2 | -93.099 | +0.02 | -6.73 | -13.25 |
| Fe3 | -93.058 | -0.02 | -6.73 | -13.23 |
| Fe4 | -93.054 | -0.02 | -6.72 | -13.23 |
| Ni1 | -91.001 | +0.02 | -5.63 | -13.73 |
| Ni2 | -90.979 | -0.01 | -5.61 | -13.67 |
| Ni3 | -90.972 | -0.01 | -5.62 | -13.68 |
| Ni4 | -90.987 | 0.00 | -5.62 | -13.72 |
| I1 | -97.297 | +0.02 | +4.28 | +9.59 |
| I2 | -97.284 | +0.01 | +4.68 | +9.31 |
| I3 | -97.212 | -0.06 | +3.17 | +8.27 |
| I4 | -97.322 | +0.05 | +4.25 | +9.50 |
| I5 | -97.285 | +0.01 | +4.23 | +9.39 |
| I6 | -97.315 | +0.04 | +4.73 | +9.46 |
| I7 | -97.305 | +0.03 | +4.69 | +9.37 |
| I8 | -97.211 | -0.06 | +3.13 | +8.26 |
| I9 | -97.260 | -0.01 | +3.71 | +9.86 |
| I10 | -97.265 | -0.01 | +3.69 | +9.85 |
| I11 | -97.266 | -0.01 | +4.71 | +9.30 |
| I12 | -97.268 | -0.01 | +4.63 | +9.15 |
| I13 | -97.305 | +0.03 | +4.74 | +9.47 |
| I14 | -97.290 | +0.01 | +4.28 | +9.52 |
| I15 | -97.208 | -0.07 | +3.13 | +8.26 |
| I16 | -97.325 | +0.05 | +4.73 | +9.38 |
| I17 | -97.260 | -0.02 | +4.64 | +9.16 |
| I18 | -97.320 | +0.04 | +4.29 | +9.60 |
| I19 | -97.301 | +0.03 | +4.28 | +9.52 |
| I20 | -97.214 | -0.06 | +3.17 | +8.27 |
| I21 | -97.261 | -0.01 | +3.69 | +9.84 |
| I22 | -97.267 | -0.01 | +3.71 | +9.86 |
| I23 | -97.287 | +0.01 | +4.24 | +9.50 |
| I24 | -97.282 | +0.01 | +4.22 | +9.37 |

The Madelung potentials are Ewald sums over point charges at the other nuclei. A higher one binds electrons more tightly, but it leaves out the atom's own charge and the shapes of its neighbours, so it need not follow small shifts. Their energy, E = ½ Σ qV, is -1.51 eV per atom with the Bader charges and -7.60 with the nominal ones.

### Ordering F3-7 (Cm)

The cell has 36 atoms, and these vectors in Å, which fix the axes x, y and z and all fractional coordinates: a₁ = (6.9070, -4.0645, 0.0077); a₂ = (6.9070, 4.0645, 0.0077); a₃ = (-1.2610, 0.0000, 21.4602). The density is that of r²SCAN+rVV10 in VASP at 600 eV, on a 4×4×1 mesh of k-points, and is tabulated on a grid of 144×144×360 points. A Hubbard U − J of 2.2 eV on the d shell of Fe and 2.3 eV on the d shell of Ni is added, as calculated in VASP for this composition, chosen within the range tried to match HSE06's moment, and the structure is kept as it was relaxed, without a U and with the relaxation's own spins. The spins are parallel, as in the relaxation, which need not be the lowest order.

```
       N       E                     dE             d eps       ncg     rms          rms(c)
DAV:   1     0.647354589422E+04    0.64735E+04   -0.13938E+05  8325   0.259E+03
DAV:   2     0.114674885584E+04   -0.53268E+04   -0.50628E+04  8715   0.103E+03
DAV:   3    -0.414636879519E+03   -0.15614E+04   -0.14383E+04 12210   0.680E+02
DAV:   4    -0.743822471240E+03   -0.32919E+03   -0.30433E+03 12375   0.416E+02
DAV:   5    -0.807259139321E+03   -0.63437E+02   -0.60902E+02 12570   0.212E+02
DAV:   6    -0.822892240650E+03   -0.15633E+02   -0.15197E+02 12600   0.905E+01    0.596E+01
DAV:   7    -0.728477684024E+03    0.94415E+02   -0.31835E+02 10980   0.265E+02    0.396E+01
DAV:   8    -0.730844271633E+03   -0.23666E+01   -0.60826E+01 11970   0.179E+02    0.429E+01
DAV:   9    -0.732527656444E+03   -0.16834E+01   -0.22815E+01 12165   0.793E+01    0.319E+01
DAV:  10    -0.732038278552E+03    0.48938E+00   -0.75160E+00 12015   0.442E+01    0.216E+01
DAV:  11    -0.731653738815E+03    0.38454E+00   -0.38694E+00 11250   0.484E+01    0.145E+01
DAV:  12    -0.733738229732E+03   -0.20845E+01   -0.48477E+00 11640   0.404E+01    0.172E+01
DAV:  13    -0.734109230011E+03   -0.37100E+00   -0.12492E+00 11820   0.237E+01    0.122E+01
DAV:  14    -0.735440227802E+03   -0.13310E+01   -0.15906E+00 12480   0.213E+01    0.951E+00
DAV:  15    -0.736098486953E+03   -0.65826E+00   -0.16116E+00 12450   0.293E+01    0.546E+00
DAV:  16    -0.736203306140E+03   -0.10482E+00   -0.55557E-01 12180   0.137E+01    0.371E+00
DAV:  17    -0.736221564492E+03   -0.18258E-01   -0.21668E-01 12570   0.123E+01    0.228E+00
DAV:  18    -0.736217260098E+03    0.43044E-02   -0.15323E-01 12330   0.857E+00    0.144E+00
DAV:  19    -0.736222250386E+03   -0.49903E-02   -0.68367E-02 12540   0.586E+00    0.860E-01
DAV:  20    -0.736225960918E+03   -0.37105E-02   -0.37869E-02 12330   0.297E+00    0.579E-01
DAV:  21    -0.736227279104E+03   -0.13182E-02   -0.13336E-02 12075   0.249E+00    0.453E-01
DAV:  22    -0.736230025279E+03   -0.27462E-02   -0.87349E-03 12240   0.182E+00    0.284E-01
DAV:  23    -0.736231830031E+03   -0.18048E-02   -0.71049E-03 12180   0.137E+00    0.206E-01
DAV:  24    -0.736232873151E+03   -0.10431E-02   -0.44862E-03 12420   0.949E-01    0.197E-01
DAV:  25    -0.736233059410E+03   -0.18626E-03   -0.16237E-03 11895   0.276E-01    0.221E-01
DAV:  26    -0.736233460414E+03   -0.40100E-03   -0.48409E-04 10455   0.377E-01    0.225E-01
DAV:  27    -0.736234617134E+03   -0.11567E-02   -0.14025E-03 11835   0.106E+00    0.264E-01
DAV:  28    -0.736235868623E+03   -0.12515E-02   -0.29085E-03 11805   0.838E-01    0.338E-01
DAV:  29    -0.736236654267E+03   -0.78564E-03   -0.18264E-03 12015   0.384E-01    0.487E-01
DAV:  30    -0.736237360784E+03   -0.70652E-03   -0.89257E-04 11685   0.430E-01    0.663E-01
DAV:  31    -0.736238318038E+03   -0.95725E-03   -0.16437E-03 12180   0.559E-01    0.100E+00
DAV:  32    -0.736238564991E+03   -0.24695E-03   -0.58714E-04 12030   0.180E-01    0.115E+00
DAV:  33    -0.736238527942E+03    0.37049E-04   -0.11860E-04  8460   0.751E-02    0.113E+00
DAV:  34    -0.736238509589E+03    0.18353E-04   -0.29043E-05  6900   0.452E-02    0.112E+00
DAV:  35    -0.736238530676E+03   -0.21088E-04   -0.97561E-06  5625   0.681E-02    0.115E+00
DAV:  36    -0.736238487785E+03    0.42891E-04   -0.15953E-04 10125   0.278E-01    0.102E+00
DAV:  37    -0.736238558517E+03   -0.70732E-04   -0.31226E-04 10965   0.178E-01    0.910E-01
DAV:  38    -0.736238847574E+03   -0.28906E-03   -0.66061E-04 11400   0.426E-01    0.691E-01
DAV:  39    -0.736239908426E+03   -0.10609E-02   -0.15167E-03 11820   0.689E-01    0.735E-01
DAV:  40    -0.736240554106E+03   -0.64568E-03   -0.27428E-03 12045   0.782E-01    0.561E-01
DAV:  41    -0.736240975119E+03   -0.42101E-03   -0.15142E-03 11835   0.403E-01    0.452E-01
DAV:  42    -0.736241239922E+03   -0.26480E-03   -0.79065E-04 11655   0.376E-01    0.346E-01
DAV:  43    -0.736241446034E+03   -0.20611E-03   -0.48210E-04 10170   0.212E-01    0.340E-01
DAV:  44    -0.736241962244E+03   -0.51621E-03   -0.25973E-03 11925   0.902E-01    0.334E-01
DAV:  45    -0.736242332167E+03   -0.36992E-03   -0.18547E-03 11805   0.301E-01    0.325E-01
DAV:  46    -0.736242443091E+03   -0.11092E-03   -0.39426E-04  9600   0.160E-01    0.299E-01
DAV:  47    -0.736242585133E+03   -0.14204E-03   -0.60314E-04 10335   0.326E-01    0.259E-01
DAV:  48    -0.736242628740E+03   -0.43606E-04   -0.28533E-04 11025   0.721E-02    0.252E-01
DAV:  49    -0.736242688620E+03   -0.59880E-04   -0.13813E-04  8100   0.180E-01    0.207E-01
DAV:  50    -0.736242736280E+03   -0.47660E-04   -0.15122E-04  9390   0.130E-01    0.175E-01
DAV:  51    -0.736242740319E+03   -0.40385E-05   -0.86716E-05  8025   0.849E-02
   1 F= -.73624274E+03 E0= -.73624274E+03  d E =-.751735E-56  mag=    24.0000
```

This is critic2's table, with the atoms in order of atomic number. Volumes are in bohr³, each of 0.14818 Å³. The last column has the valence electrons in each basin, and the columns cp, ncp and mult, which label the sites, aren't used. Nor are Pop and Lap, the sums of the whole density and its Laplacian, which the cusps spoil.

```
* Integrated atomic properties
# Integrable properties 1 to 4
# Id   cp   ncp   Name  Z   mult     Volume            Pop             Lap          electrons
  1    1    1      Fe   26  --   8.72783237E+01  2.42635110E+01  3.02332418E+00  1.49477586E+01
  2    2    2      Fe   26  --   8.68556190E+01  2.42236211E+01  5.74835301E-01  1.49447002E+01
  3    3    3      Fe   26  --   8.73898366E+01  2.45352366E+01  5.03317642E-01  1.49449481E+01
  4    4    2      Fe   26  --   8.68556190E+01  2.42236211E+01  5.74835301E-01  1.49447002E+01
  5    5    4      Ni   28  --   8.43826506E+01  2.65178920E+01 -2.57782176E+00  1.71859642E+01
  6    6    5      Ni   28  --   8.50488639E+01  2.69660269E+01 -3.13081854E+00  1.71883415E+01
  7    7    6      Ni   28  --   8.49685506E+01  2.63953939E+01  3.25985342E+00  1.71949217E+01
  8    8    5      Ni   28  --   8.50488639E+01  2.69660269E+01 -3.13081854E+00  1.71883415E+01
  9    9    7      Zn   30  --   1.03127479E+02  2.88523410E+01 -1.84969941E+00  1.12033686E+01
  10   10   8      Zn   30  --   1.03104149E+02  2.80064614E+01 -1.51029688E+00  1.12036171E+01
  11   11   7      Zn   30  --   1.03127479E+02  2.88523410E+01 -1.84969941E+00  1.12033686E+01
  12   12   8      Zn   30  --   1.03104149E+02  2.80064614E+01 -1.51029688E+00  1.12036171E+01
  13   13   9      I    53  --   2.79845119E+02  5.18107518E+01  7.70789500E+00  7.48412016E+00
  14   14   10     I    53  --   2.74337180E+02  5.18890625E+01 -2.25070511E+00  7.48651353E+00
  15   15   11     I    53  --   3.13456906E+02  5.27349078E+01  4.55466705E-01  7.40530552E+00
  16   16   12     I    53  --   2.69746880E+02  5.16800872E+01 -2.35738537E-01  7.44308986E+00
  17   17   13     I    53  --   2.94830250E+02  5.17127755E+01 -5.46192407E+00  7.45087694E+00
  18   18   14     I    53  --   2.77113408E+02  5.55607436E+01  1.38479458E+00  7.44226729E+00
  19   19   15     I    53  --   2.73071125E+02  5.17517494E+01  2.44909178E+01  7.48593366E+00
  20   20   16     I    53  --   3.11912902E+02  5.17209966E+01 -1.59653417E-01  7.40743356E+00
  21   21   17     I    53  --   3.23586754E+02  5.16913675E+01  4.48343362E+00  7.38939638E+00
  22   22   18     I    53  --   3.24747038E+02  5.17600728E+01  7.48631947E-01  7.39021756E+00
  23   23   19     I    53  --   2.68234570E+02  5.19290664E+01  3.09304862E-01  7.40255580E+00
  24   24   20     I    53  --   2.99457527E+02  5.20591469E+01 -4.20215672E-01  7.48788179E+00
  25   25   9      I    53  --   2.79845119E+02  5.18107518E+01  7.70789500E+00  7.48412016E+00
  26   26   21     I    53  --   2.76904841E+02  6.26256366E+01 -4.73441988E+01  7.53099939E+00
  27   27   22     I    53  --   3.14380240E+02  5.23359576E+01  1.62991685E+00  7.40675949E+00
  28   28   12     I    53  --   2.69746880E+02  5.16800872E+01 -2.35738538E-01  7.44308986E+00
  29   29   23     I    53  --   2.91864109E+02  5.17575326E+01  2.09891941E+00  7.40529426E+00
  30   30   14     I    53  --   2.77113408E+02  5.55607436E+01  1.38479458E+00  7.44226729E+00
  31   31   15     I    53  --   2.73071125E+02  5.17517494E+01  2.44909178E+01  7.48593366E+00
  32   32   24     I    53  --   3.11082714E+02  5.46213346E+01 -5.69154872E+00  7.40643447E+00
  33   33   17     I    53  --   3.23586754E+02  5.16913675E+01  4.48343362E+00  7.38939638E+00
  34   34   18     I    53  --   3.24747038E+02  5.17600728E+01  7.48631947E-01  7.39021756E+00
  35   35   25     I    53  --   2.74119006E+02  5.19579136E+01  1.07510953E+00  7.45131376E+00
  36   36   26     I    53  --   3.04626395E+02  5.71870391E+01 -1.37770548E+01  7.53493519E+00
------------------------------------------------------------------------------------------------
  Sum                            8.13171887E+03  1.58884985E+03 -2.56434873E-11  3.52000001E+02
```

critic2 took 19.8 s, reading the grids included, with 16 threads (AMD EPYC).

The basins hold 352.000 of the cell's 352 valence electrons, and fill 1205.00 of its 1205.00 Å³. An atom's charge is the valence count that the calculation gives it, less the electrons N in its basin. Its radius is that of a sphere of the basin's volume.

The moments are sums of VASP's spin density in soft-edged spheres round the atoms, as large as can be without overlapping (radii Fe 1.27 Å, Ni 1.25 Å, I 1.18 Å). They miss the spin between the spheres, so they can lie below VASP's projected moments.

| Site | Atoms | Fractional position | Valence | N | Charge (e) | Volume (Å³) | Radius (Å) | Moment in a sphere (μB) |
| --- | --- | --- | --- | --- | --- | --- | --- | --- |
| Zn1 | 2 | 0.766 0.265 0.445 | 12 | 11.203 | +0.797 | 15.28 | 1.54 | 0.00, 0.00 |
| Zn2 | 2 | 0.024 0.524 0.546 | 12 | 11.204 | +0.796 | 15.28 | 1.54 | 0.00, 0.00 |
| Fe1 | 1 | 0.866 0.866 0.838 | 16 | 14.948 | +1.052 | 12.93 | 1.46 | +3.63 |
| Fe2 | 2 | 0.063 0.560 0.148 | 16 | 14.945 | +1.055 | 12.87 | 1.45 | +3.64, +3.64 |
| Fe3 | 1 | 0.561 0.561 0.149 | 16 | 14.945 | +1.055 | 12.95 | 1.46 | +3.64 |
| Ni1 | 1 | 0.061 0.061 0.149 | 18 | 17.186 | +0.814 | 12.50 | 1.44 | +1.58 |
| Ni2 | 2 | 0.366 0.866 0.839 | 18 | 17.188 | +0.812 | 12.60 | 1.44 | +1.57, +1.57 |
| Ni3 | 1 | 0.366 0.366 0.838 | 18 | 17.195 | +0.805 | 12.59 | 1.44 | +1.57 |
| I1 | 2 | 0.231 0.740 0.221 | 7 | 7.484 | -0.484 | 41.47 | 2.15 | +0.10, +0.10 |
| I2 | 1 | 0.890 0.890 0.076 | 7 | 7.487 | -0.487 | 40.65 | 2.13 | +0.10 |
| I3 | 1 | 0.077 0.077 0.381 | 7 | 7.405 | -0.405 | 46.45 | 2.23 | 0.00 |
| I4 | 2 | 0.212 0.702 0.910 | 7 | 7.443 | -0.443 | 39.97 | 2.12 | +0.11, +0.11 |
| I5 | 1 | 0.030 0.030 0.766 | 7 | 7.451 | -0.451 | 43.69 | 2.18 | +0.12 |
| I6 | 2 | 0.029 0.520 0.767 | 7 | 7.442 | -0.442 | 41.06 | 2.14 | +0.11, +0.11 |
| I7 | 2 | 0.382 0.892 0.076 | 7 | 7.486 | -0.486 | 40.46 | 2.13 | +0.10, +0.10 |
| I8 | 1 | 0.846 0.846 0.610 | 7 | 7.407 | -0.407 | 46.22 | 2.23 | 0.00 |
| I9 | 2 | 0.838 0.337 0.559 | 7 | 7.389 | -0.389 | 47.95 | 2.25 | 0.00, 0.00 |
| I10 | 2 | 0.076 0.577 0.432 | 7 | 7.390 | -0.390 | 48.12 | 2.26 | 0.00, 0.00 |
| I11 | 1 | 0.205 0.205 0.909 | 7 | 7.403 | -0.403 | 39.75 | 2.12 | +0.13 |
| I12 | 1 | 0.233 0.233 0.222 | 7 | 7.488 | -0.488 | 44.38 | 2.20 | +0.10 |
| I13 | 1 | 0.389 0.389 0.072 | 7 | 7.531 | -0.531 | 41.03 | 2.14 | +0.08 |
| I14 | 1 | 0.575 0.575 0.381 | 7 | 7.407 | -0.407 | 46.59 | 2.23 | 0.00 |
| I15 | 1 | 0.528 0.528 0.768 | 7 | 7.405 | -0.405 | 43.25 | 2.18 | +0.13 |
| I16 | 1 | 0.348 0.348 0.609 | 7 | 7.406 | -0.406 | 46.10 | 2.22 | 0.00 |
| I17 | 1 | 0.704 0.704 0.911 | 7 | 7.451 | -0.451 | 40.62 | 2.13 | +0.12 |
| I18 | 1 | 0.736 0.736 0.226 | 7 | 7.535 | -0.535 | 45.14 | 2.21 | +0.08 |

For an error bar the charges were found again in r²SCAN+U with lighter settings: 500 eV, a 2×2×1 mesh, a grid of 120×120×300 points and no rVV10.

```
* Integrated atomic properties
# Integrable properties 1 to 4
# Id   cp   ncp   Name  Z   mult     Volume            Pop             Lap          electrons
  1    1    1      Fe   26  --   8.69393631E+01  2.43717988E+01  2.15036082E+00  1.49346765E+01
  2    2    2      Fe   26  --   8.65669216E+01  2.37280531E+01  5.13044189E+00  1.49308157E+01
  3    3    3      Fe   26  --   8.70818031E+01  2.38892881E+01 -3.53578861E-01  1.49287809E+01
  4    4    2      Fe   26  --   8.65669216E+01  2.37280531E+01  5.13044189E+00  1.49308157E+01
  5    5    4      Ni   28  --   8.40374195E+01  2.59650395E+01 -6.31836258E+00  1.71798852E+01
  6    6    5      Ni   28  --   8.46678448E+01  2.69718912E+01 -1.60713878E+00  1.71745774E+01
  7    7    6      Ni   28  --   8.45810443E+01  2.62378729E+01  2.48712077E-01  1.71810612E+01
  8    8    5      Ni   28  --   8.46678448E+01  2.69718912E+01 -1.60713878E+00  1.71745774E+01
  9    9    7      Zn   30  --   1.02863799E+02  2.79819305E+01  2.57996936E+00  1.11971023E+01
  10   10   8      Zn   30  --   1.02848914E+02  3.06393563E+01  5.90771404E+00  1.11973868E+01
  11   11   7      Zn   30  --   1.02863799E+02  2.79819305E+01  2.57996936E+00  1.11971023E+01
  12   12   8      Zn   30  --   1.02848914E+02  3.06393563E+01  5.90771404E+00  1.11973868E+01
  13   13   9      I    53  --   2.79979865E+02  5.15185072E+01  1.84900022E+00  7.49131057E+00
  14   14   10     I    53  --   2.74337390E+02  5.28587623E+01  1.34870436E+01  7.49245351E+00
  15   15   11     I    53  --   3.13538592E+02  5.12076234E+01 -6.55066707E+00  7.40824060E+00
  16   16   12     I    53  --   2.69952831E+02  5.21131073E+01 -5.14270928E-01  7.44976370E+00
  17   17   13     I    53  --   2.95081823E+02  5.14024930E+01  1.14472790E+00  7.45824173E+00
  18   18   14     I    53  --   2.77252844E+02  5.20054357E+01 -1.83223583E+00  7.44916411E+00
  19   19   15     I    53  --   2.73242898E+02  5.80091611E+01 -2.14314018E+01  7.49287924E+00
  20   20   16     I    53  --   3.12015211E+02  5.21049921E+01 -4.69232630E+00  7.41111287E+00
  21   21   17     I    53  --   3.23727423E+02  5.17640854E+01 -1.74016675E+00  7.39107092E+00
  22   22   18     I    53  --   3.24928725E+02  5.13518497E+01  5.02426945E+00  7.39180763E+00
  23   23   19     I    53  --   2.68510685E+02  5.12921324E+01  1.78651169E+00  7.40987760E+00
  24   24   20     I    53  --   2.99640732E+02  5.18528956E+01 -5.24929889E+00  7.49430992E+00
  25   25   9      I    53  --   2.79979865E+02  5.15185072E+01  1.84900022E+00  7.49131057E+00
  26   26   21     I    53  --   2.77220961E+02  5.11868350E+01  2.58828522E+01  7.53763895E+00
  27   27   22     I    53  --   3.14516205E+02  5.17078905E+01 -7.41511252E+00  7.41100128E+00
  28   28   12     I    53  --   2.69952831E+02  5.21131073E+01 -5.14270929E-01  7.44976370E+00
  29   29   23     I    53  --   2.92092142E+02  5.11454190E+01  2.22772347E+00  7.41259021E+00
  30   30   14     I    53  --   2.77252844E+02  5.20054357E+01 -1.83223583E+00  7.44916411E+00
  31   31   15     I    53  --   2.73242898E+02  5.80091611E+01 -2.14314018E+01  7.49287924E+00
  32   32   24     I    53  --   3.11187316E+02  5.15498893E+01 -4.75466227E+00  7.41011637E+00
  33   33   17     I    53  --   3.23727423E+02  5.17640854E+01 -1.74016675E+00  7.39107092E+00
  34   34   18     I    53  --   3.24928725E+02  5.13518497E+01  5.02426945E+00  7.39180763E+00
  35   35   25     I    53  --   2.74151315E+02  5.11621007E+01  9.20019871E-01  7.45696852E+00
  36   36   26     I    53  --   3.04722738E+02  5.15229363E+01  7.53695177E-01  7.54127927E+00
------------------------------------------------------------------------------------------------
  Sum                            8.13171887E+03  1.57162472E+03 -1.04092290E-11  3.51999992E+02
```

critic2 took 10.7 s, reading the grids included, with 16 threads (Intel(R) Xeon(R) Processor).

Then they were found with those settings in the hybrid HSE06, with no U.

```
       N       E                     dE             d eps       ncg     rms          rms(c)
DAV:   1    -0.145600541000E+03   -0.14560E+03   -0.52625E+00  4940   0.229E+01    0.155E+00
DAV:   2    -0.145660495003E+03   -0.59954E-01   -0.77821E-01  5140   0.980E+00    0.982E-01
DAV:   3    -0.145671971467E+03   -0.11476E-01   -0.15646E-01  5220   0.363E+00    0.746E-01
DAV:   4    -0.145672881473E+03   -0.91001E-03   -0.40171E-02  4940   0.275E+00    0.544E-01
DAV:   5    -0.145672638673E+03    0.24280E-03   -0.13874E-02  4180   0.146E+00    0.425E-01
DAV:   6    -0.145672466693E+03    0.17198E-03   -0.42605E-03  3120   0.600E-01    0.339E-01
DAV:   7    -0.145672204117E+03    0.26258E-03   -0.16125E-03  2520   0.581E-01    0.259E-01
DAV:   8    -0.145672099781E+03    0.10434E-03   -0.12295E-03  2100   0.400E-01    0.198E-01
DAV:   9    -0.145672090942E+03    0.88390E-05   -0.10508E-03  2020   0.286E-01    0.153E-01
DAV:  10    -0.145672080091E+03    0.10852E-04   -0.56532E-04  1740   0.303E-01    0.118E-01
DAV:  11    -0.145672072441E+03    0.76491E-05   -0.35473E-04  1680   0.244E-01    0.910E-02
DAV:  12    -0.145672073849E+03   -0.14078E-05   -0.30931E-04  1680   0.250E-01    0.708E-02
DAV:  13    -0.145672077874E+03   -0.40250E-05   -0.25328E-04  1680   0.221E-01    0.553E-02
DAV:  14    -0.145672085063E+03   -0.71887E-05   -0.23322E-04  1680   0.217E-01
   1 F= -.14567209E+03 E0= -.14567209E+03  d E =-.411528E-81  mag=    24.0000
```

```
* Integrated atomic properties
# Integrable properties 1 to 4
# Id   cp   ncp   Name  Z   mult     Volume            Pop             Lap          electrons
  1    1    1      Fe   26  --   8.80488792E+01  2.43850881E+01  2.52309133E+00  1.49477093E+01
  2    2    2      Fe   26  --   8.76798719E+01  2.37421710E+01  5.32384787E+00  1.49442004E+01
  3    3    3      Fe   26  --   8.81976931E+01  2.39035260E+01 -4.41124808E-01  1.49416831E+01
  4    4    2      Fe   26  --   8.76798563E+01  2.37421721E+01  5.32377245E+00  1.49442013E+01
  5    5    4      Ni   28  --   8.51396811E+01  2.59867284E+01 -7.26613783E+00  1.72002934E+01
  6    6    5      Ni   28  --   8.58262001E+01  2.69948618E+01 -1.84364564E+00  1.71974354E+01
  7    7    6      Ni   28  --   8.57102452E+01  2.62595958E+01  2.81143272E-01  1.72026735E+01
  8    8    5      Ni   28  --   8.58261609E+01  2.69948600E+01 -1.84363537E+00  1.71974350E+01
  9    9    7      Zn   30  --   1.01761119E+02  2.79593356E+01  2.70054898E+00  1.11750185E+01
  10   10   8      Zn   30  --   1.01748471E+02  3.06166203E+01  6.44913517E+00  1.11753025E+01
  11   11   7      Zn   30  --   1.01761143E+02  2.79593362E+01  2.70055646E+00  1.11750192E+01
  12   12   8      Zn   30  --   1.01748523E+02  3.06166223E+01  6.44916841E+00  1.11753038E+01
  13   13   9      I    53  --   2.79240525E+02  5.15089415E+01  1.68697878E+00  7.48105054E+00
  14   14   10     I    53  --   2.73663568E+02  5.28485115E+01  1.23574073E+01  7.48150613E+00
  15   15   11     I    53  --   3.14101528E+02  5.12189066E+01 -6.33956393E+00  7.42085343E+00
  16   16   12     I    53  --   2.69349788E+02  5.21026851E+01 -3.67960040E-01  7.43891383E+00
  17   17   13     I    53  --   2.94574511E+02  5.13947584E+01  9.17807278E-01  7.45007602E+00
  18   18   14     I    53  --   2.76518756E+02  5.19939893E+01 -1.58248702E+00  7.43728293E+00
  19   19   15     I    53  --   2.72606422E+02  5.80004041E+01 -1.97226107E+01  7.48337287E+00
  20   20   16     I    53  --   3.12568942E+02  5.21160663E+01 -4.47893004E+00  7.42354505E+00
  21   21   17     I    53  --   3.24462427E+02  5.17750975E+01 -2.50498501E+00  7.40372804E+00
  22   22   18     I    53  --   3.25664189E+02  5.13629839E+01  4.70080180E+00  7.40458941E+00
  23   23   19     I    53  --   2.67919285E+02  5.12812177E+01  1.67478352E+00  7.39843024E+00
  24   24   20     I    53  --   2.98960432E+02  5.18422883E+01 -4.71080540E+00  7.48304676E+00
  25   25   9      I    53  --   2.79240385E+02  5.15089432E+01  1.68709877E+00  7.48104953E+00
  26   26   21     I    53  --   2.76798168E+02  5.11844122E+01  2.41020604E+01  7.53430181E+00
  27   27   22     I    53  --   3.15063172E+02  5.17190468E+01 -7.21588613E+00  7.42348330E+00
  28   28   12     I    53  --   2.69349739E+02  5.21026833E+01 -3.67992705E-01  7.43891399E+00
  29   29   23     I    53  --   2.91466006E+02  5.11337436E+01  2.03190302E+00  7.40043491E+00
  30   30   14     I    53  --   2.76518741E+02  5.19939894E+01 -1.58255101E+00  7.43728356E+00
  31   31   15     I    53  --   2.72606416E+02  5.80003991E+01 -1.97225448E+01  7.48337344E+00
  32   32   24     I    53  --   3.11744317E+02  5.15609513E+01 -4.57986211E+00  7.42252274E+00
  33   33   17     I    53  --   3.24462491E+02  5.17751195E+01 -2.50500901E+00  7.40372699E+00
  34   34   18     I    53  --   3.25664118E+02  5.13629651E+01  4.70080554E+00  7.40458941E+00
  35   35   25     I    53  --   2.73721046E+02  5.11555381E+01  7.75689739E-01  7.44993530E+00
  36   36   26     I    53  --   3.04326053E+02  5.15202041E+01  6.89131375E-01  7.53770614E+00
------------------------------------------------------------------------------------------------
  Sum                            8.13171887E+03  1.57162476E+03  1.10467191E-11  3.51999992E+02
```

The error bar is the root of the sum of the squares of the two changes in each element's mean. It covers the settings and the choice between these two functionals, and not the choice of how to divide space.

| Element | First run (e) | Lighter settings (e) | HSE06 (e) | ± |
| --- | --- | --- | --- | --- |
| Zn | +0.796 | +0.803 | +0.825 | 0.023 |
| Fe | +1.054 | +1.069 | +1.056 | 0.019 |
| Ni | +0.811 | +0.822 | +0.801 | 0.025 |
| I | -0.444 | -0.449 | -0.447 | 0.006 |

Hirshfeld's rule divides space otherwise. It shares the density at each point among the atoms in proportion to their free, neutral densities, and usually gives smaller charges. Here it was applied to the smooth valence density of the first run.

```
* Integrated atomic properties
# Integrable properties 1 to 4
# Id   cp   ncp   Name  Z   mult     Volume            Pop             Lap          electrons
  1    1    1      Fe   26  --   1.42980388E+02  2.52226132E+01  9.36800834E-01  1.58506170E+01
  2    2    2      Fe   26  --   1.43523355E+02  2.51831952E+01  9.25029652E-01  1.58480119E+01
  3    3    3      Fe   26  --   1.42732914E+02  2.54932952E+01  9.29328898E-01  1.58474427E+01
  4    4    2      Fe   26  --   1.43523355E+02  2.51831952E+01  9.25029652E-01  1.58480119E+01
  5    5    4      Ni   28  --   1.25112779E+02  2.72849806E+01  4.48969636E-01  1.78990518E+01
  6    6    5      Ni   28  --   1.27324759E+02  2.77348410E+01  4.65624457E-01  1.79037194E+01
  7    7    6      Ni   28  --   1.25962004E+02  2.71634792E+01  4.68310192E-01  1.79093090E+01
  8    8    5      Ni   28  --   1.27324759E+02  2.77348410E+01  4.65624457E-01  1.79037194E+01
  9    9    7      Zn   30  --   1.49261572E+02  2.94365507E+01  1.06997759E-01  1.17554497E+01
  10   10   8      Zn   30  --   1.48912257E+02  2.85905776E+01  1.11663431E-01  1.17555569E+01
  11   11   7      Zn   30  --   1.49261572E+02  2.94365507E+01  1.06997759E-01  1.17554497E+01
  12   12   8      Zn   30  --   1.48912257E+02  2.85905776E+01  1.11663431E-01  1.17555569E+01
  13   13   9      I    53  --   2.54883273E+02  5.13618736E+01 -3.75497141E-01  7.06382457E+00
  14   14   10     I    53  --   2.48882114E+02  5.14394994E+01 -3.82475776E-01  7.06506633E+00
  15   15   11     I    53  --   2.90346421E+02  5.24400392E+01 -6.85288151E-02  7.12617430E+00
  16   16   12     I    53  --   2.46971961E+02  5.12675092E+01 -2.97522584E-01  7.05810870E+00
  17   17   13     I    53  --   2.70120695E+02  5.12898376E+01 -3.32387075E-01  7.05405701E+00
  18   18   14     I    53  --   2.54154217E+02  5.51487344E+01 -2.99889502E-01  7.05810135E+00
  19   19   15     I    53  --   2.47886932E+02  5.13027565E+01 -3.78728454E-01  7.06513998E+00
  20   20   16     I    53  --   2.88907567E+02  5.14257692E+01 -7.13382749E-02  7.12791683E+00
  21   21   17     I    53  --   3.01502221E+02  5.14028351E+01 -3.80997242E-02  7.11732896E+00
  22   22   18     I    53  --   3.02558485E+02  5.14711089E+01 -3.91212617E-02  7.11768826E+00
  23   23   19     I    53  --   2.47215367E+02  5.15428022E+01 -2.37835149E-01  7.04322424E+00
  24   24   20     I    53  --   2.72216139E+02  5.16070581E+01 -3.86877371E-01  7.06371181E+00
  25   25   9      I    53  --   2.54883273E+02  5.13618736E+01 -3.75497141E-01  7.06382457E+00
  26   26   21     I    53  --   2.49441112E+02  6.21525977E+01 -4.74160152E-01  7.08463904E+00
  27   27   22     I    53  --   2.90886992E+02  5.20410347E+01 -6.97905596E-02  7.12750270E+00
  28   28   12     I    53  --   2.46971961E+02  5.12675092E+01 -2.97522584E-01  7.05810870E+00
  29   29   23     I    53  --   2.69095174E+02  5.13705331E+01 -2.44369071E-01  7.04484780E+00
  30   30   14     I    53  --   2.54154217E+02  5.51487344E+01 -2.99889502E-01  7.05810135E+00
  31   31   15     I    53  --   2.47886932E+02  5.13027565E+01 -3.78728454E-01  7.06513998E+00
  32   32   24     I    53  --   2.88390951E+02  5.43264546E+01 -7.27897527E-02  7.12727867E+00
  33   33   17     I    53  --   3.01502221E+02  5.14028351E+01 -3.80997242E-02  7.11732896E+00
  34   34   18     I    53  --   3.02558485E+02  5.14711089E+01 -3.91212618E-02  7.11768826E+00
  35   35   25     I    53  --   2.50330401E+02  5.15349186E+01 -3.30917540E-01  7.05459199E+00
  36   36   26     I    53  --   2.75139793E+02  5.67149719E+01 -4.72853292E-01  7.08871047E+00
------------------------------------------------------------------------------------------------
  Sum                            8.13171887E+03  1.58884985E+03 -3.10377363E-09  3.52000001E+02
```

critic2 took 28.1 s, reading the grids included, with 16 threads (AMD EPYC).

| Element | Valence | Mean N | Hirshfeld charge (e) | Bader charge (e) |
| --- | --- | --- | --- | --- |
| Zn | 12 | 11.755 | +0.245 | +0.796 |
| Fe | 16 | 15.848 | +0.151 | +1.054 |
| Ni | 18 | 17.904 | +0.096 | +0.811 |
| I | 7 | 7.082 | -0.082 | -0.444 |

The nominal charges are oxidation states that were assumed with the composition, and not calculated, so they need not be this structure's. Against them the mean Bader charges are Zn +0.80 for +2 (40%), Fe +1.05 for +2 (53%), Ni +0.81 for +2 (41%) and I -0.44 for -1 (44%).

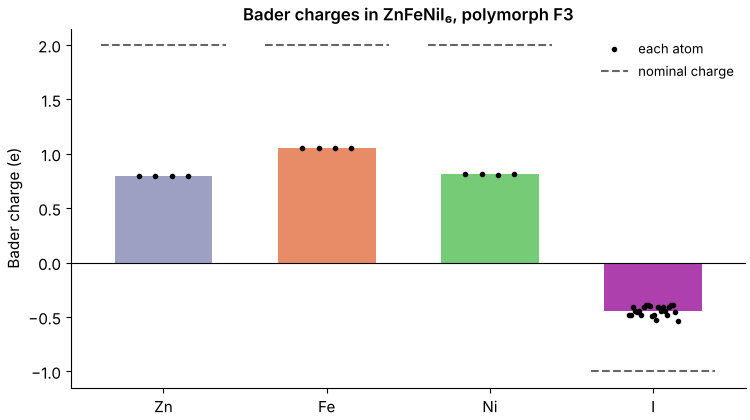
Ordering F3-7 (Cm). The Bader charge of each atom (dots) and each element's mean (bars), with the assumed nominal charges (dashed).

Neighbours are pairs with no third atom in the sphere that they span, and within 1.2 times either atom's nearest distance, with each distance scaled by the two covalent radii. A contact with under a fifth of the density of the densest one between the same elements is left out, as is one whose line dips twice. Along each pair's straight line the density of all electrons was interpolated, and its least value found. That lies close to the bond critical point of an unbent bond. It is low where closed shells touch, and higher where electrons are shared. Its place divides the distance into two radii.

| Pair | Distance (Å) | In the cell | Least density (e/Å³) | First radius (Å) | Second radius (Å) |
| --- | --- | --- | --- | --- | --- |
| Zn2–I10 | 2.594 | 2 | 0.397 | 1.12 | 1.48 |
| Zn1–I9 | 2.595 | 2 | 0.397 | 1.12 | 1.48 |
| Zn2–I9 | 2.608 | 2 | 0.388 | 1.12 | 1.49 |
| Zn1–I10 | 2.610 | 2 | 0.386 | 1.12 | 1.49 |
| Zn1–I3 | 2.617 | 2 | 0.381 | 1.13 | 1.49 |
| Zn2–I16 | 2.617 | 2 | 0.381 | 1.13 | 1.49 |
| Zn2–I8 | 2.617 | 2 | 0.380 | 1.13 | 1.49 |
| Zn1–I14 | 2.619 | 2 | 0.380 | 1.13 | 1.49 |
| Ni2–I6 | 2.746 | 2 | 0.288 | 1.13 | 1.62 |
| Ni2–I4 | 2.749 | 2 | 0.287 | 1.13 | 1.62 |
| Ni1–I2 | 2.759 | 1 | 0.279 | 1.13 | 1.63 |
| Ni3–I11 | 2.763 | 1 | 0.280 | 1.13 | 1.63 |
| Ni1–I1 | 2.768 | 2 | 0.277 | 1.13 | 1.63 |
| Ni3–I6 | 2.770 | 2 | 0.277 | 1.14 | 1.63 |
| Ni1–I12 | 2.773 | 1 | 0.272 | 1.14 | 1.64 |
| Ni2–I11 | 2.773 | 2 | 0.275 | 1.14 | 1.64 |
| Ni3–I4 | 2.773 | 2 | 0.275 | 1.14 | 1.64 |
| Ni1–I7 | 2.774 | 2 | 0.273 | 1.14 | 1.64 |
| Ni2–I15 | 2.775 | 2 | 0.274 | 1.14 | 1.64 |
| Ni3–I15 | 2.775 | 1 | 0.274 | 1.14 | 1.64 |
| Ni2–I17 | 2.795 | 2 | 0.262 | 1.15 | 1.65 |
| Ni2–I5 | 2.798 | 2 | 0.261 | 1.15 | 1.65 |
| Fe2–I7 | 2.793 | 2 | 0.281 | 1.17 | 1.62 |
| Fe2–I1 | 2.796 | 2 | 0.280 | 1.17 | 1.62 |
| Fe1–I17 | 2.816 | 1 | 0.277 | 1.18 | 1.63 |
| Fe1–I5 | 2.816 | 1 | 0.277 | 1.18 | 1.63 |
| Fe2–I12 | 2.820 | 2 | 0.266 | 1.18 | 1.64 |
| Fe3–I1 | 2.821 | 2 | 0.259 | 1.18 | 1.64 |
| Fe2–I2 | 2.824 | 2 | 0.264 | 1.19 | 1.64 |
| Fe1–I6 | 2.825 | 2 | 0.259 | 1.19 | 1.64 |
| Fe1–I4 | 2.829 | 2 | 0.257 | 1.19 | 1.64 |
| Fe3–I13 | 2.829 | 1 | 0.270 | 1.19 | 1.64 |
| Fe3–I7 | 2.834 | 2 | 0.253 | 1.19 | 1.64 |
| Fe3–I18 | 2.838 | 1 | 0.266 | 1.19 | 1.65 |
| Fe2–I13 | 2.853 | 2 | 0.243 | 1.20 | 1.65 |
| Fe2–I18 | 2.867 | 2 | 0.237 | 1.20 | 1.66 |

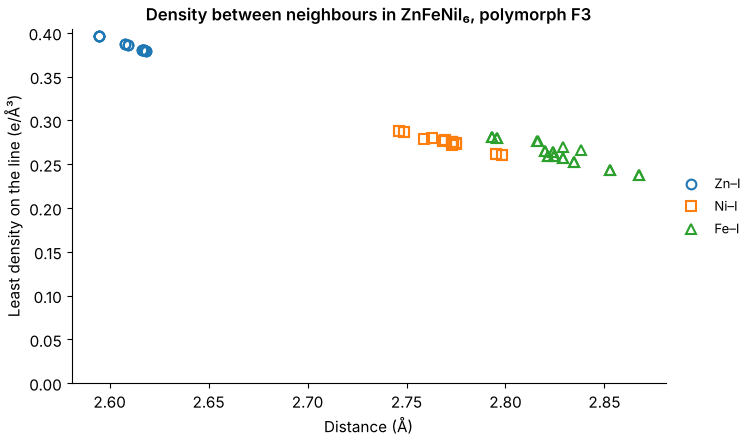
Ordering F3-7 (Cm). The least electron density on the straight line between each pair of neighbours, against their distance.

This is the density in e/Å³ along the densest contact of each pair of elements, against the share of the way from the first atom to the second.

| Share | Zn–I, 2.59 Å | Ni–I, 2.75 Å | Fe–I, 2.79 Å |
| --- | --- | --- | --- |
| 0.15 | 20.9 | 14.3 | 13.4 |
| 0.20 | 6.6 | 4.6 | 4.86 |
| 0.25 | 2.23 | 1.54 | 1.71 |
| 0.30 | 0.93 | 0.629 | 0.693 |
| 0.35 | 0.527 | 0.359 | 0.372 |
| 0.40 | 0.411 | 0.291 | 0.286 |
| 0.45 | 0.403 | 0.302 | 0.291 |
| 0.50 | 0.456 | 0.358 | 0.343 |
| 0.55 | 0.558 | 0.456 | 0.439 |
| 0.60 | 0.719 | 0.611 | 0.589 |
| 0.65 | 0.984 | 0.85 | 0.818 |
| 0.70 | 1.57 | 1.3 | 1.24 |
| 0.75 | 3.47 | 2.66 | 2.47 |
| 0.80 | 10.2 | 7.85 | 7.24 |
| 0.85 | 27.9 | 24 | 22.9 |

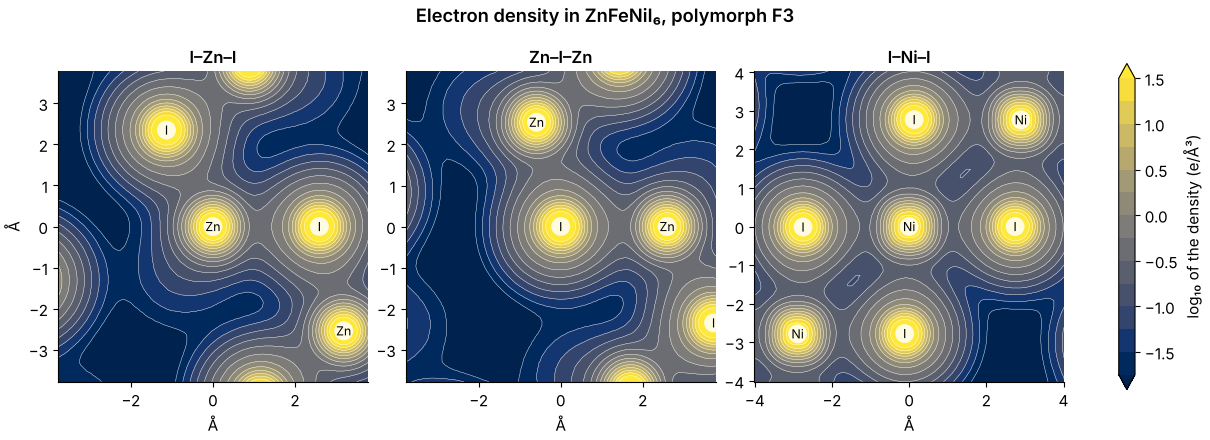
Ordering F3-7 (Cm). The density of all electrons in planes through I–Zn–I, Zn–I–Zn and I–Ni–I, with contours a quarter of a decade apart. Atoms within 0.35 Å of a plane are labelled.

The electron localisation function, ELF, is near 1 where electrons pair, 0.5 in a uniform gas, and near 0 between closed shells. It was found from the smooth valence orbitals, as the mean of the two spins', on a grid of 48×48×140 points, so it is only qualitative near a nucleus, and means nothing inside the cores. These are its values along the same lines.

| Share | Zn–I | Ni–I | Fe–I |
| --- | --- | --- | --- |
| 0.25 | 0.13 | 0.18 | 0.34 |
| 0.30 | 0.18 | 0.10 | 0.16 |
| 0.35 | 0.19 | 0.08 | 0.11 |
| 0.40 | 0.24 | 0.18 | 0.21 |
| 0.45 | 0.47 | 0.44 | 0.46 |
| 0.50 | 0.70 | 0.69 | 0.68 |
| 0.55 | 0.82 | 0.83 | 0.82 |
| 0.60 | 0.85 | 0.88 | 0.88 |
| 0.65 | 0.86 | 0.89 | 0.89 |
| 0.70 | 0.83 | 0.87 | 0.88 |
| 0.75 | 0.79 | 0.84 | 0.84 |

| Pair | Mean ELF where the density is least |
| --- | --- |
| Zn–I | 0.35 |
| Ni–I | 0.22 |
| Fe–I | 0.27 |

Its maxima above 0.6 that lie over 0.45 Å from every nucleus mark bonding pairs, lone pairs, or the closed outer shell of an anion or a cation. One this close to a heavy atom can lie inside its core. In a void with almost no density the function is unreliable. Those over 0.5 Å beyond the nearest atom's covalent radius aren't listed. This is the highest beside each site.

| Nearest site | ELF | Fractional position | Distance (Å) | Next nearest | Its distance (Å) |
| --- | --- | --- | --- | --- | --- |
| I10 | 0.92 | 0.167 0.458 0.414 | 0.95 | Zn1 | 2.96 |
| I9 | 0.92 | 0.438 0.708 0.571 | 0.99 | Zn1 | 2.94 |
| I16 | 0.92 | 0.417 0.417 0.600 | 0.98 | Zn2 | 3.02 |
| I14 | 0.92 | 0.521 0.542 0.343 | 1.00 | Zn1 | 2.96 |
| I8 | 0.92 | 0.812 0.812 0.650 | 1.01 | Zn2 | 3.05 |
| I3 | 0.92 | 0.042 0.021 0.343 | 1.02 | Zn1 | 2.95 |
| I6 | 0.92 | 0.500 0.021 0.721 | 0.99 | Ni2 | 3.30 |
| I15 | 0.92 | 0.542 0.521 0.721 | 1.01 | Ni2 | 3.34 |
| I11 | 0.92 | 0.208 0.208 0.957 | 1.04 | I13 | 3.40 |
| I5 | 0.92 | 0.042 0.042 0.721 | 0.97 | Ni2 | 3.36 |
| I4 | 0.92 | 0.229 0.708 0.957 | 1.03 | Ni2 | 3.35 |
| I2 | 0.92 | 0.896 0.896 0.029 | 1.03 | Ni1 | 3.35 |
| I1 | 0.92 | 0.208 0.750 0.264 | 0.95 | Fe2 | 3.31 |
| I17 | 0.92 | 0.708 0.708 0.957 | 0.98 | Ni2 | 3.44 |
| I7 | 0.91 | 0.896 0.375 0.029 | 1.02 | I11 | 3.41 |
| I12 | 0.91 | 0.250 0.208 0.264 | 0.93 | Ni1 | 3.30 |
| I18 | 0.91 | 0.750 0.729 0.271 | 0.99 | I14 | 3.37 |
| I13 | 0.91 | 0.396 0.396 0.029 | 0.94 | Fe3 | 3.35 |
| Fe1 | 0.69 | 0.896 0.896 0.850 | 0.47 | I4 | 2.55 |
| Fe2 | 0.68 | 0.021 0.542 0.157 | 0.48 | I18 | 2.54 |
| Fe3 | 0.68 | 0.500 0.604 0.143 | 0.46 | I7 | 2.52 |

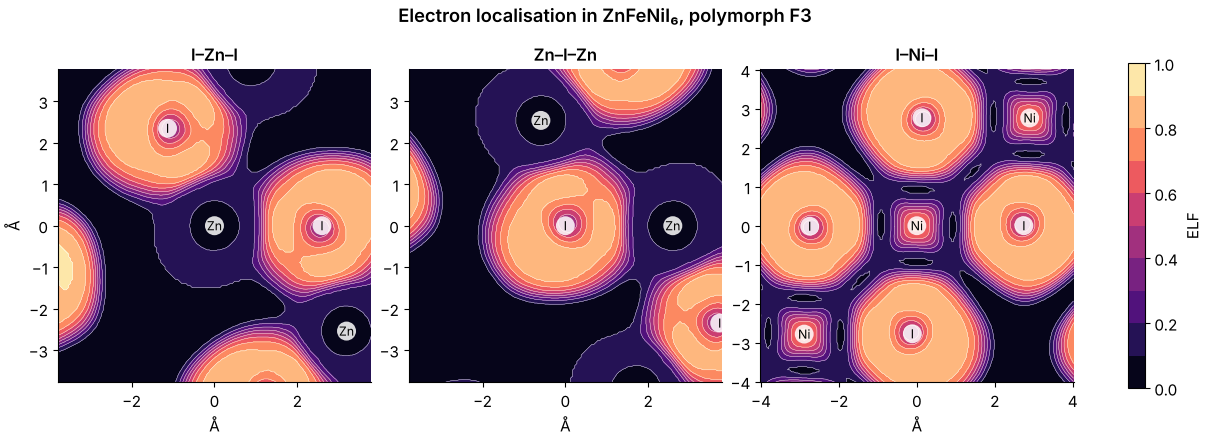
Ordering F3-7 (Cm). The electron localisation function of the valence electrons in planes through I–Zn–I, Zn–I–Zn and I–Ni–I. Atoms within 0.35 Å of a plane are labelled, and values inside their cores mean nothing. Any specks or ragged edges where the density is low are numerical noise.

VASP averages an electron's electrostatic energy in the smooth density over a small sphere round each nucleus. Between atoms of one element, a lower energy tends to bind the core electrons more tightly. It isn't a core level, which also feels exchange and correlation, and the true shape of the atom's own shells inside its sphere. So calculated core levels can split by more or less. These are VASP's values in eV, with the atoms in order of atomic number.

```
 average (electrostatic) potential at core
       1 -93.0665       2 -93.0635       3 -93.0747       4 -93.0635       5 -91.0303
       6 -91.0128       7 -90.9395       8 -91.0128       9 -70.6843      10 -70.6872
      11 -70.6843      12 -70.6872      13 -97.2914      14 -97.2999      15 -97.2085
      16 -97.2838      17 -97.3507      18 -97.2865      19 -97.2891      20 -97.2120
      21 -97.2631      22 -97.2536      23 -97.3510      24 -97.3033      25 -97.2914
      26 -97.1876      27 -97.1998      28 -97.2838      29 -97.3455      30 -97.2865
      31 -97.2891      32 -97.2070      33 -97.2631      34 -97.2536      35 -97.3587
      36 -97.1555
```

| Site | Energy at the core (eV) | Below the element's mean (eV) | Madelung potential of the Bader charges (V) | Of the nominal charges (V) |
| --- | --- | --- | --- | --- |
| Zn1 | -70.684 | 0.00 | -5.57 | -13.55 |
| Zn2 | -70.687 | 0.00 | -5.57 | -13.55 |
| Fe1 | -93.067 | 0.00 | -6.87 | -13.45 |
| Fe2 | -93.064 | 0.00 | -6.60 | -13.08 |
| Fe3 | -93.075 | +0.01 | -6.59 | -13.10 |
| Ni1 | -91.030 | +0.03 | -5.52 | -13.59 |
| Ni2 | -91.013 | +0.01 | -5.74 | -13.82 |
| Ni3 | -90.939 | -0.06 | -5.74 | -13.90 |
| I1 | -97.291 | +0.02 | +4.88 | +9.63 |
| I2 | -97.300 | +0.03 | +4.87 | +9.55 |
| I3 | -97.209 | -0.06 | +3.12 | +8.27 |
| I4 | -97.284 | +0.01 | +4.12 | +9.37 |
| I5 | -97.351 | +0.08 | +4.09 | +9.13 |
| I6 | -97.287 | +0.02 | +4.18 | +9.51 |
| I7 | -97.289 | +0.02 | +4.84 | +9.53 |
| I8 | -97.212 | -0.06 | +3.20 | +8.32 |
| I9 | -97.263 | -0.01 | +3.69 | +9.84 |
| I10 | -97.254 | -0.02 | +3.69 | +9.83 |
| I11 | -97.351 | +0.08 | +3.67 | +9.44 |
| I12 | -97.303 | +0.03 | +4.81 | +9.42 |
| I13 | -97.188 | -0.08 | +5.19 | +9.20 |
| I14 | -97.200 | -0.07 | +3.16 | +8.28 |
| I15 | -97.346 | +0.07 | +3.65 | +9.34 |
| I16 | -97.207 | -0.06 | +3.16 | +8.31 |
| I17 | -97.359 | +0.09 | +4.17 | +9.27 |
| I18 | -97.156 | -0.12 | +5.12 | +9.01 |

The Madelung potentials are Ewald sums over point charges at the other nuclei. A higher one binds electrons more tightly, but it leaves out the atom's own charge and the shapes of its neighbours, so it need not follow small shifts. Their energy, E = ½ Σ qV, is -1.51 eV per atom with the Bader charges and -7.60 with the nominal ones.

### Means over the orderings

The weights are scaled to add to one: 0.766 and 0.234. The spread is the weighted standard deviation.

| Element | Bader charge (e) | Spread between orderings (e) | Volume (Å³) |
| --- | --- | --- | --- |
| Zn | +0.797 | 0.000 | 15.28 |
| Fe | +1.054 | 0.000 | 12.92 |
| Ni | +0.810 | 0.000 | 12.55 |
| I | -0.444 | 0.000 | 43.43 |

| Pair | Distance (Å) | Least density (e/Å³) | Orderings that have it |
| --- | --- | --- | --- |
| Zn–I | 2.610 | 0.386 | F3-15 (P1) and F3-7 (Cm) |
| Ni–I | 2.771 | 0.275 | F3-15 (P1) and F3-7 (Cm) |
| Fe–I | 2.826 | 0.262 | F3-15 (P1) and F3-7 (Cm) |
